# Simulated properties of Ca2Hf3Se8S24, polymorph S3

The nominal charges in Ca2Hf3Se8S24 are Ca +2, Hf +4, Se +4 and S -2. A structure search gave the polymorphs and their orderings their names. “The learned potential” is the interatomic potential of that search. Our DFT code, like VASP, is a plane-wave DFT code. These logs supplement a report on the compound, whose other calculations supply the inputs that aren't derived here.

S3, an ordered state, as relaxed in r²SCAN+rVV10 with no U, in fractional coordinates:
P1; a 8.166, b 8.670, c 13.987, α 78.0, β 89.9, γ 74.6
Ca 0.260 0.797 0.458
Ca 0.866 0.320 0.469
Hf 0.839 0.050 0.288
Hf 0.604 0.526 0.692
Hf 0.773 0.770 0.496
Se 0.050 0.537 0.078
Se 0.502 0.626 0.047
Se 0.478 0.765 0.172
Se 0.272 0.287 0.099
Se 0.088 0.649 0.917
Se 0.299 0.797 0.923
Se 0.517 0.348 0.866
Se 0.046 0.012 0.028
S 0.682 0.022 0.140
S 0.721 0.463 0.864
S 0.287 0.678 0.677
S 0.692 0.342 0.291
S 0.030 0.587 0.439
S 0.858 0.727 0.322
S 0.540 0.994 0.378
S 0.653 0.818 0.665
S 0.954 0.305 0.281
S 0.658 0.071 0.863
S 0.158 0.962 0.270
S 0.860 0.103 0.789
S 0.319 0.469 0.625
S 0.186 0.305 0.711
S 0.589 0.576 0.500
S 0.922 0.986 0.477
S 0.192 0.193 0.979
S 0.318 0.100 0.671
S 0.245 0.127 0.520
S 0.877 0.631 0.670
S 0.265 0.717 0.264
S 0.823 0.181 0.093
S 0.749 0.244 0.655
S 0.432 0.199 0.436
Ca has 7 or 9 S at 2.74–3.26 Å; Hf has 7 or 8 S at 2.46–2.85 Å; Se has 0 to 2 S at 2.16–2.38 Å; S–S contacts of 1.99–2.18 Å; Se–Se contacts of 2.30–2.41 Å.
By those neighbours, the Ca polyhedra share corners and edges with one another and form sheets; the Hf polyhedra share faces with one another and form isolated groups; the Se polyhedra share corners with one another and form isolated groups. All the bonds between cations and anions together form isolated groups and sheets.

A calculation below may use another cell or other axes, or relax the structure again.

## Charges and bonding of Ca2Hf3Se8S24 in polymorph S3

It is one ordered structure, in space group P1.

Bader's analysis divides space at the surfaces across which the electron density has no gradient, so that each nucleus has a basin. The basins were found in the density of all electrons, rebuilt from the projector-augmented waves, with the weights of Yu and Trinkle in critic2. The smooth valence density was then added up in them, since a grid can't resolve the cusps at the nuclei.

The cell has 37 atoms, and these vectors in Å, which fix the axes x, y and z and all fractional coordinates: a₁ = (8.1663, 0.0039, 0.0054); a₂ = (2.2953, 8.3604, 0.0018); a₃ = (0.0244, 3.0121, 13.6591). The density is that of r²SCAN+rVV10 in VASP at 600 eV, on a 2×2×2 mesh of k-points, and is tabulated on a grid of 120×128×200 points.

```
       N       E                     dE             d eps       ncg     rms          rms(c)
DAV:   1    -0.489771361076E+03   -0.48977E+03   -0.93933E+00  2888   0.941E+00    0.505E+01
DAV:   2    -0.489757955083E+03    0.13406E-01   -0.74437E-01  4352   0.396E+00    0.454E+01
DAV:   3    -0.490345360997E+03   -0.58741E+00   -0.33683E+00  3872   0.502E+00    0.106E+02
DAV:   4    -0.489710023029E+03    0.63534E+00   -0.22289E+00  3848   0.448E+00    0.327E+00
DAV:   5    -0.489738139491E+03   -0.28116E-01   -0.28980E-01  3696   0.139E+00    0.660E+00
DAV:   6    -0.489737953911E+03    0.18558E-03   -0.12529E-02  3968   0.440E-01    0.351E+00
DAV:   7    -0.489737392833E+03    0.56108E-03   -0.23205E-03  3728   0.135E-01    0.124E+00
DAV:   8    -0.489737378454E+03    0.14380E-04   -0.55830E-04  4064   0.666E-02    0.323E-01
DAV:   9    -0.489737374433E+03    0.40214E-05   -0.28578E-05  2320   0.199E-02
   1 F= -.48973737E+03 E0= -.48973737E+03  d E =-.129431E-24
```

This is critic2's table, with the atoms in order of atomic number. Volumes are in bohr³, each of 0.14818 Å³. The last column has the valence electrons in each basin, and the columns cp, ncp and mult, which label the sites, aren't used. Nor are Pop and Lap, the sums of the whole density and its Laplacian, which the cusps spoil.

```
* Integrated atomic properties
# Integrable properties 1 to 4
# Id   cp   ncp   Name  Z   mult     Volume            Pop             Lap          electrons
  1    1    1      S    16  --   1.91396486E+02  1.68056405E+01 -2.47537164E-01  6.42242090E+00
  2    2    2      S    16  --   1.95799939E+02  1.62534602E+01 -1.14585781E-01  6.51173061E+00
  3    3    3      S    16  --   1.89626972E+02  1.60361346E+01  2.06882797E+00  6.46470146E+00
  4    4    4      S    16  --   1.90402402E+02  1.72319655E+01 -8.12616450E-03  6.55689934E+00
  5    5    5      S    16  --   1.76255160E+02  1.66085264E+01 -7.07835958E-01  6.64499907E+00
  6    6    6      S    16  --   1.70477603E+02  1.67799088E+01  3.20449395E-01  6.53682304E+00
  7    7    7      S    16  --   1.68092427E+02  1.67753494E+01  9.49295265E-02  6.58771724E+00
  8    8    8      S    16  --   1.88068587E+02  1.65083498E+01 -5.83465871E-01  6.53587018E+00
  9    9    9      S    16  --   1.79899804E+02  1.62478974E+01 -5.23447006E-01  6.52632279E+00
  10   10   10     S    16  --   1.99680260E+02  1.62280036E+01  2.07062400E-01  6.10630775E+00
  11   11   11     S    16  --   1.58770980E+02  1.86588409E+01 -2.08706575E-01  6.54799466E+00
  12   12   12     S    16  --   1.73629743E+02  1.63690751E+01 -8.66161508E-02  5.97174909E+00
  13   13   13     S    16  --   1.38204282E+02  1.67218813E+01 -3.87150747E-01  6.15807352E+00
  14   14   14     S    16  --   1.67490510E+02  1.61613188E+01  2.37946796E-01  6.00026216E+00
  15   15   15     S    16  --   1.90425016E+02  1.70595218E+01  3.57385633E-01  7.20582758E+00
  16   16   16     S    16  --   1.93038007E+02  1.68153938E+01 -5.01355293E-01  7.22109623E+00
  17   17   17     S    16  --   1.82384391E+02  1.63816806E+01  1.51786423E-01  6.24942408E+00
  18   18   18     S    16  --   1.70171345E+02  1.63523445E+01 -6.12781905E-01  5.96109169E+00
  19   19   19     S    16  --   1.59695940E+02  1.60160232E+01 -5.10120313E-01  6.18439560E+00
  20   20   20     S    16  --   1.70886214E+02  1.73621050E+01 -1.25661310E+00  6.53349300E+00
  21   21   21     S    16  --   1.84231448E+02  1.60700395E+01 -2.45170895E-01  6.23556229E+00
  22   22   22     S    16  --   1.54493287E+02  1.63098223E+01 -1.46949542E-01  6.22488288E+00
  23   23   23     S    16  --   1.83738947E+02  1.73913813E+01 -1.34164417E+00  6.63543222E+00
  24   24   24     S    16  --   1.86166818E+02  1.56601541E+01 -5.13164410E-01  5.99113840E+00
  25   25   25     Ca   20  --   9.21653253E+01  1.84487037E+01  1.26252615E+00  8.46986527E+00
  26   26   26     Ca   20  --   9.20549423E+01  1.99399970E+01  1.31510357E+00  8.49005053E+00
  27   27   27     Se   34  --   2.22395310E+02  3.27215902E+01 -5.97371201E-01  5.95465079E+00
  28   28   28     Se   34  --   2.18138878E+02  3.26408174E+01  7.73534546E-01  5.92823862E+00
  29   29   29     Se   34  --   1.87926780E+02  3.27507449E+01  2.05199768E-01  5.85139044E+00
  30   30   30     Se   34  --   2.01912892E+02  3.24775355E+01 -2.27547398E-01  5.84786508E+00
  31   31   31     Se   34  --   2.18966127E+02  3.25149555E+01  5.05809036E-01  6.00946180E+00
  32   32   32     Se   34  --   2.05107955E+02  3.37141758E+01 -9.00147382E-01  6.03441775E+00
  33   33   33     Se   34  --   1.69216017E+02  3.29829035E+01  1.52408246E-01  5.88928298E+00
  34   34   34     Se   34  --   1.72426672E+02  3.21846220E+01 -2.00339835E-02  5.77005190E+00
  35   35   35     Hf   72  --   8.33109295E+01  6.54569961E+01  3.13081677E+00  9.91516803E+00
  36   36   36     Hf   72  --   8.35029759E+01  6.46713153E+01  1.66583597E+00  9.92353260E+00
  37   37   37     Hf   72  --   8.22078076E+01  6.66452773E+01 -2.70925118E+00  9.90180863E+00
------------------------------------------------------------------------------------------------
  Sum                            6.29235918E+03  8.95954452E+02  5.94857497E-12  2.48000000E+02
```

critic2 took 11.4 s, reading the grids included, with 16 threads (AMD EPYC).

The basins hold 248.000 of the cell's 248 valence electrons, and fill 932.43 of its 932.43 Å³. An atom's charge is the valence count that the calculation gives it, less the electrons N in its basin. Its radius is that of a sphere of the basin's volume.

| Site | Atoms | Fractional position | Valence | N | Charge (e) | Volume (Å³) | Radius (Å) |
| --- | --- | --- | --- | --- | --- | --- | --- |
| Ca1 | 1 | 0.260 0.797 0.458 | 10 | 8.470 | +1.530 | 13.66 | 1.48 |
| Ca2 | 1 | 0.866 0.320 0.469 | 10 | 8.490 | +1.510 | 13.64 | 1.48 |
| Hf1 | 1 | 0.839 0.050 0.288 | 12 | 9.915 | +2.085 | 12.35 | 1.43 |
| Hf2 | 1 | 0.604 0.526 0.692 | 12 | 9.924 | +2.076 | 12.37 | 1.43 |
| Hf3 | 1 | 0.773 0.770 0.496 | 12 | 9.902 | +2.098 | 12.18 | 1.43 |
| Se1 | 1 | 0.050 0.537 0.078 | 6 | 5.955 | +0.045 | 32.96 | 1.99 |
| Se2 | 1 | 0.502 0.626 0.047 | 6 | 5.928 | +0.072 | 32.32 | 1.98 |
| Se3 | 1 | 0.478 0.765 0.172 | 6 | 5.851 | +0.149 | 27.85 | 1.88 |
| Se4 | 1 | 0.272 0.287 0.099 | 6 | 5.848 | +0.152 | 29.92 | 1.93 |
| Se5 | 1 | 0.088 0.649 0.917 | 6 | 6.010 | -0.010 | 32.45 | 1.98 |
| Se6 | 1 | 0.299 0.797 0.923 | 6 | 6.034 | -0.034 | 30.39 | 1.94 |
| Se7 | 1 | 0.517 0.348 0.866 | 6 | 5.889 | +0.111 | 25.08 | 1.82 |
| Se8 | 1 | 0.046 0.012 0.028 | 6 | 5.770 | +0.230 | 25.55 | 1.83 |
| S1 | 1 | 0.682 0.022 0.140 | 6 | 6.422 | -0.422 | 28.36 | 1.89 |
| S2 | 1 | 0.721 0.463 0.864 | 6 | 6.512 | -0.512 | 29.01 | 1.91 |
| S3 | 1 | 0.287 0.678 0.677 | 6 | 6.465 | -0.465 | 28.10 | 1.89 |
| S4 | 1 | 0.692 0.342 0.291 | 6 | 6.557 | -0.557 | 28.21 | 1.89 |
| S5 | 1 | 0.030 0.587 0.439 | 6 | 6.645 | -0.645 | 26.12 | 1.84 |
| S6 | 1 | 0.858 0.727 0.322 | 6 | 6.537 | -0.537 | 25.26 | 1.82 |
| S7 | 1 | 0.540 0.994 0.378 | 6 | 6.588 | -0.588 | 24.91 | 1.81 |
| S8 | 1 | 0.653 0.818 0.665 | 6 | 6.536 | -0.536 | 27.87 | 1.88 |
| S9 | 1 | 0.954 0.305 0.281 | 6 | 6.526 | -0.526 | 26.66 | 1.85 |
| S10 | 1 | 0.658 0.071 0.863 | 6 | 6.106 | -0.106 | 29.59 | 1.92 |
| S11 | 1 | 0.158 0.962 0.270 | 6 | 6.548 | -0.548 | 23.53 | 1.78 |
| S12 | 1 | 0.860 0.103 0.789 | 6 | 5.972 | +0.028 | 25.73 | 1.83 |
| S13 | 1 | 0.319 0.469 0.625 | 6 | 6.158 | -0.158 | 20.48 | 1.70 |
| S14 | 1 | 0.186 0.305 0.711 | 6 | 6.000 | 0.000 | 24.82 | 1.81 |
| S15 | 1 | 0.589 0.576 0.500 | 6 | 7.206 | -1.206 | 28.22 | 1.89 |
| S16 | 1 | 0.922 0.986 0.477 | 6 | 7.221 | -1.221 | 28.61 | 1.90 |
| S17 | 1 | 0.192 0.193 0.979 | 6 | 6.249 | -0.249 | 27.03 | 1.86 |
| S18 | 1 | 0.318 0.100 0.671 | 6 | 5.961 | +0.039 | 25.22 | 1.82 |
| S19 | 1 | 0.245 0.127 0.520 | 6 | 6.184 | -0.184 | 23.66 | 1.78 |
| S20 | 1 | 0.877 0.631 0.670 | 6 | 6.534 | -0.534 | 25.32 | 1.82 |
| S21 | 1 | 0.265 0.717 0.264 | 6 | 6.236 | -0.236 | 27.30 | 1.87 |
| S22 | 1 | 0.823 0.181 0.093 | 6 | 6.225 | -0.225 | 22.89 | 1.76 |
| S23 | 1 | 0.749 0.244 0.655 | 6 | 6.635 | -0.635 | 27.23 | 1.87 |
| S24 | 1 | 0.431 0.199 0.436 | 6 | 5.991 | +0.009 | 27.59 | 1.87 |

For an error bar the charges were found again in r²SCAN with lighter settings: 500 eV, a 2×2×1 mesh, a grid of 100×108×180 points and no rVV10.

```
* Integrated atomic properties
# Integrable properties 1 to 4
# Id   cp   ncp   Name  Z   mult     Volume            Pop             Lap          electrons
  1    1    1      S    16  --   1.91290333E+02  1.60557933E+01  3.15645644E-01  6.42064283E+00
  2    2    2      S    16  --   1.96031688E+02  1.64757879E+01  5.01759838E-01  6.51059139E+00
  3    3    3      S    16  --   1.89601994E+02  1.70810073E+01  9.08402863E-01  6.46194033E+00
  4    4    4      S    16  --   1.90228642E+02  1.64175422E+01  4.74380179E+00  6.55536608E+00
  5    5    5      S    16  --   1.75818873E+02  1.69599657E+01  7.21868812E-01  6.64223666E+00
  6    6    6      S    16  --   1.70579952E+02  1.62225171E+01  3.29925116E+00  6.53709011E+00
  7    7    7      S    16  --   1.67866638E+02  1.68865560E+01  9.61043710E-01  6.58349195E+00
  8    8    8      S    16  --   1.87838663E+02  1.59220597E+01 -2.97722032E-01  6.53348135E+00
  9    9    9      S    16  --   1.80107371E+02  1.60835436E+01  8.31909174E-01  6.52571010E+00
  10   10   10     S    16  --   1.99855296E+02  1.58371451E+01 -5.88777151E-01  6.10841165E+00
  11   11   11     S    16  --   1.58627476E+02  1.61393625E+01 -1.46978402E+00  6.54590562E+00
  12   12   12     S    16  --   1.73387092E+02  1.98324224E+01  3.70109416E-01  5.96984502E+00
  13   13   13     S    16  --   1.37951304E+02  1.56863403E+01 -1.65074365E-01  6.15780737E+00
  14   14   14     S    16  --   1.67575713E+02  1.59409363E+01 -1.24962705E-01  6.00075023E+00
  15   15   15     S    16  --   1.90322996E+02  1.93112544E+01 -1.09511886E-01  7.20561740E+00
  16   16   16     S    16  --   1.92740718E+02  1.70167094E+01  3.53971579E+00  7.22024047E+00
  17   17   17     S    16  --   1.82283856E+02  1.72734837E+01  2.73044582E+00  6.24884007E+00
  18   18   18     S    16  --   1.70093740E+02  1.59176786E+01 -8.69284642E-01  5.96007723E+00
  19   19   19     S    16  --   1.59523354E+02  1.55119769E+01  5.27911174E-01  6.18386785E+00
  20   20   20     S    16  --   1.70637265E+02  1.62381876E+01  1.65494273E+00  6.53092364E+00
  21   21   21     S    16  --   1.84478986E+02  1.55230272E+01  5.42233408E-01  6.23660676E+00
  22   22   22     S    16  --   1.54762441E+02  1.57806899E+01 -1.24106136E+01  6.22685865E+00
  23   23   23     S    16  --   1.84009984E+02  1.69417463E+01 -8.03102856E-02  6.63487445E+00
  24   24   24     S    16  --   1.85962031E+02  1.54540545E+01  2.02567534E+00  5.99170502E+00
  25   25   25     Ca   20  --   9.24092473E+01  1.83533909E+01 -1.19454950E+00  8.47064830E+00
  26   26   26     Ca   20  --   9.23480241E+01  1.74122408E+01 -2.42374123E-01  8.49097386E+00
  27   27   27     Se   34  --   2.22318741E+02  8.73838927E+01  3.85258931E+01  5.95464984E+00
  28   28   28     Se   34  --   2.18056117E+02  3.25430024E+01 -5.01421435E+01  5.92794076E+00
  29   29   29     Se   34  --   1.87782172E+02  3.25312171E+01 -9.81028794E-01  5.85109971E+00
  30   30   30     Se   34  --   2.01754038E+02  3.91093724E+01  1.39649400E+01  5.84734806E+00
  31   31   31     Se   34  --   2.18967275E+02  4.04377011E+01  1.29979411E-01  6.00964601E+00
  32   32   32     Se   34  --   2.05199798E+02  4.14197565E+01 -1.87964525E-01  6.03457344E+00
  33   33   33     Se   34  --   1.69216775E+02  3.23713034E+01 -3.16496963E-01  5.88858682E+00
  34   34   34     Se   34  --   1.72611465E+02  3.24394345E+01  7.86848481E+00  5.77173495E+00
  35   35   35     Hf   72  --   8.35838004E+01  7.10751116E+01 -8.18947475E+00  9.92058516E+00
  36   36   36     Hf   72  --   8.38101396E+01  6.44684985E+01 -3.38157734E+00  9.92967730E+00
  37   37   37     Hf   72  --   8.27251784E+01  6.81693300E+01 -3.41236370E+00  9.90965129E+00
------------------------------------------------------------------------------------------------
  Sum                            6.29235918E+03  9.74224040E+02  2.04947170E-12  2.47999998E+02
```

critic2 took 9.0 s, reading the grids included, with 16 threads (AMD EPYC).

Then they were found with those settings in the hybrid HSE06.

```
       N       E                     dE             d eps       ncg     rms          rms(c)
DAV:   1    -0.239278093794E+03   -0.23928E+03   -0.70896E+00  1584   0.944E+00    0.165E+02
DAV:   2    -0.239390539315E+03   -0.11245E+00   -0.73736E-01  2108   0.311E+00    0.187E+02
DAV:   3    -0.239381170487E+03    0.93688E-02   -0.35360E-02  2144   0.635E-01    0.153E+02
DAV:   4    -0.239376668984E+03    0.45015E-02   -0.14578E-02  1708   0.304E-01    0.120E+02
DAV:   5    -0.239375876813E+03    0.79217E-03   -0.56338E-03  1712   0.218E-01    0.932E+01
DAV:   6    -0.239375656841E+03    0.21997E-03   -0.12513E-03   956   0.133E-01    0.709E+01
DAV:   7    -0.239375580938E+03    0.75903E-04   -0.70137E-04   812   0.169E-01    0.537E+01
DAV:   8    -0.239375604887E+03   -0.23949E-04   -0.74152E-04   776   0.170E-01    0.411E+01
DAV:   9    -0.239375680331E+03   -0.75444E-04   -0.68820E-04   732   0.186E-01    0.314E+01
DAV:  10    -0.239375768899E+03   -0.88568E-04   -0.62905E-04   720   0.176E-01    0.242E+01
DAV:  11    -0.239375854844E+03   -0.85945E-04   -0.52722E-04   720   0.167E-01    0.187E+01
DAV:  12    -0.239375926962E+03   -0.72118E-04   -0.42126E-04   720   0.151E-01    0.146E+01
DAV:  13    -0.239375984992E+03   -0.58030E-04   -0.32539E-04   696   0.134E-01    0.114E+01
DAV:  14    -0.239376029441E+03   -0.44449E-04   -0.24492E-04   696   0.118E-01
   1 F= -.23937603E+03 E0= -.23937603E+03  d E =-.460605E-31
```

```
* Integrated atomic properties
# Integrable properties 1 to 4
# Id   cp   ncp   Name  Z   mult     Volume            Pop             Lap          electrons
  1    1    1      S    16  --   1.91619918E+02  1.60660645E+01  2.62813531E-01  6.43072591E+00
  2    2    2      S    16  --   1.96052135E+02  1.64818906E+01  5.45403389E-01  6.51685599E+00
  3    3    3      S    16  --   1.89428693E+02  1.70805963E+01  7.07940844E-01  6.46171171E+00
  4    4    4      S    16  --   1.90454267E+02  1.64294246E+01  4.92665855E+00  6.56692974E+00
  5    5    5      S    16  --   1.75725306E+02  1.69633767E+01  6.66448244E-01  6.64544439E+00
  6    6    6      S    16  --   1.70263067E+02  1.62212790E+01  3.81827355E+00  6.53577766E+00
  7    7    7      S    16  --   1.67487141E+02  1.68822242E+01  9.92525978E-01  6.57921662E+00
  8    8    8      S    16  --   1.87634376E+02  1.59232284E+01 -2.32441350E-01  6.53472044E+00
  9    9    9      S    16  --   1.80374683E+02  1.60963363E+01  2.30074993E-01  6.53809287E+00
  10   10   10     S    16  --   1.99842144E+02  1.58379465E+01 -4.73032285E-01  6.10953885E+00
  11   11   11     S    16  --   1.58492224E+02  1.61420578E+01 -1.43191773E+00  6.54836193E+00
  12   12   12     S    16  --   1.73700429E+02  1.98397222E+01  3.18311320E-01  5.97731337E+00
  13   13   13     S    16  --   1.37930728E+02  1.56885963E+01 -1.05108456E-01  6.16021519E+00
  14   14   14     S    16  --   1.67327127E+02  1.59346728E+01 -1.01526819E-01  5.99479463E+00
  15   15   15     S    16  --   1.90354525E+02  1.93204584E+01 -7.74907954E-02  7.21465429E+00
  16   16   16     S    16  --   1.92807141E+02  1.70252298E+01  3.37803629E+00  7.22848718E+00
  17   17   17     S    16  --   1.82457532E+02  1.72883658E+01  2.30478231E+00  6.26373261E+00
  18   18   18     S    16  --   1.70010656E+02  1.59149631E+01 -8.67082137E-01  5.95769909E+00
  19   19   19     S    16  --   1.59151951E+02  1.55088795E+01  5.22465300E-01  6.18100532E+00
  20   20   20     S    16  --   1.70465272E+02  1.62412125E+01  1.20433066E+00  6.53404707E+00
  21   21   21     S    16  --   1.84634151E+02  1.55336046E+01  5.87702873E-01  6.24712050E+00
  22   22   22     S    16  --   1.54707306E+02  1.57905088E+01 -1.31892938E+01  6.23640878E+00
  23   23   23     S    16  --   1.83801072E+02  1.69414336E+01  3.64994283E-02  6.63472302E+00
  24   24   24     S    16  --   1.85947761E+02  1.54501707E+01  1.90994089E+00  5.98796446E+00
  25   25   25     Ca   20  --   9.21506794E+01  1.83390861E+01 -1.07595622E+00  8.45644726E+00
  26   26   26     Ca   20  --   9.21603253E+01  1.73991692E+01 -2.58743085E-01  8.47797302E+00
  27   27   27     Se   34  --   2.22593109E+02  8.73822699E+01  3.80431501E+01  5.95349841E+00
  28   28   28     Se   34  --   2.18153840E+02  3.25393514E+01 -4.97080629E+01  5.92443924E+00
  29   29   29     Se   34  --   1.87805046E+02  3.25258445E+01 -8.39810167E-01  5.84559778E+00
  30   30   30     Se   34  --   2.01494144E+02  3.90969461E+01  1.46562119E+01  5.83491965E+00
  31   31   31     Se   34  --   2.19287212E+02  4.04380194E+01  5.14957224E-01  6.01013617E+00
  32   32   32     Se   34  --   2.05621674E+02  4.14287421E+01 -9.02375593E-02  6.04367359E+00
  33   33   33     Se   34  --   1.68907372E+02  3.23586467E+01 -3.61557173E-01  5.87608399E+00
  34   34   34     Se   34  --   1.72165190E+02  3.24182773E+01  8.14090923E+00  5.75071008E+00
  35   35   35     Hf   72  --   8.39741228E+01  7.10686345E+01 -8.28266381E+00  9.91389887E+00
  36   36   36     Hf   72  --   8.42005075E+01  6.44619853E+01 -3.37873724E+00  9.92285475E+00
  37   37   37     Hf   72  --   8.31763511E+01  6.81643489E+01 -3.29377502E+00  9.90422330E+00
------------------------------------------------------------------------------------------------
  Sum                            6.29235918E+03  9.74223564E+02  2.80344636E-11  2.47999998E+02
```

The error bar is the root of the sum of the squares of the two changes in each element's mean. It covers the settings and the choice between these two functionals, and not the choice of how to divide space.

| Element | First run (e) | Lighter settings (e) | HSE06 (e) | ± |
| --- | --- | --- | --- | --- |
| Ca | +1.520 | +1.519 | +1.533 | 0.014 |
| Hf | +2.086 | +2.080 | +2.086 | 0.009 |
| Se | +0.089 | +0.089 | +0.095 | 0.006 |
| S | -0.417 | -0.416 | -0.420 | 0.004 |

Hirshfeld's rule divides space otherwise. It shares the density at each point among the atoms in proportion to their free, neutral densities, and usually gives smaller charges. Here it was applied to the smooth valence density of the first run.

```
* Integrated atomic properties
# Integrable properties 1 to 4
# Id   cp   ncp   Name  Z   mult     Volume            Pop             Lap          electrons
  1    1    1      S    16  --   1.68333059E+02  1.65008963E+01 -4.06930736E-01  6.11584431E+00
  2    2    2      S    16  --   1.74410983E+02  1.58506985E+01 -3.29519830E-01  6.09662948E+00
  3    3    3      S    16  --   1.62968808E+02  1.56429792E+01 -5.61666281E-01  6.07276762E+00
  4    4    4      S    16  --   1.63339951E+02  1.67817796E+01 -5.87894344E-01  6.10859004E+00
  5    5    5      S    16  --   1.43110447E+02  1.60387776E+01 -7.81943767E-01  6.07885331E+00
  6    6    6      S    16  --   1.47699762E+02  1.62993943E+01 -6.14440834E-01  6.05681837E+00
  7    7    7      S    16  --   1.40044990E+02  1.62509893E+01 -7.36546890E-01  6.06473784E+00
  8    8    8      S    16  --   1.62088889E+02  1.60449636E+01 -5.37085928E-01  6.07220156E+00
  9    9    9      S    16  --   1.56263228E+02  1.58257432E+01 -5.66215760E-01  6.10670508E+00
  10   10   10     S    16  --   1.92959194E+02  1.61492945E+01 -8.80536003E-02  6.02182568E+00
  11   11   11     S    16  --   1.37765465E+02  1.82329584E+01 -6.05629604E-01  6.12399065E+00
  12   12   12     S    16  --   1.71128115E+02  1.63713146E+01 -4.78285868E-02  5.97374864E+00
  13   13   13     S    16  --   1.28739616E+02  1.64929743E+01 -3.45302350E-01  5.93028217E+00
  14   14   14     S    16  --   1.62636175E+02  1.61085938E+01 -1.18228708E-01  5.94765758E+00
  15   15   15     S    16  --   1.38255034E+02  1.60907024E+01 -1.17891349E+00  6.24217567E+00
  16   16   16     S    16  --   1.39768186E+02  1.58442904E+01 -1.15687240E+00  6.25479864E+00
  17   17   17     S    16  --   1.69537037E+02  1.61905626E+01 -6.70462453E-02  6.03772807E+00
  18   18   18     S    16  --   1.66512567E+02  1.63397511E+01 -7.92874800E-02  5.94870548E+00
  19   19   19     S    16  --   1.40937456E+02  1.57623610E+01 -4.71185260E-01  5.93396703E+00
  20   20   20     S    16  --   1.49358377E+02  1.68882792E+01 -5.57133035E-01  6.05876746E+00
  21   21   21     S    16  --   1.67140318E+02  1.58306282E+01 -2.70286338E-01  5.98956560E+00
  22   22   22     S    16  --   1.48765748E+02  1.60642369E+01 -2.23274331E-01  5.97260291E+00
  23   23   23     S    16  --   1.50652379E+02  1.69022101E+01 -6.64082751E-01  6.14880959E+00
  24   24   24     S    16  --   1.71524324E+02  1.56001270E+01 -1.85567781E-01  5.93184591E+00
  25   25   25     Ca   20  --   1.99837622E+02  1.98337291E+01  2.48739021E+00  9.83045312E+00
  26   26   26     Ca   20  --   2.07058663E+02  2.13146898E+01  2.41260971E+00  9.83981259E+00
  27   27   27     Se   34  --   2.24119898E+02  3.27441194E+01  5.40204235E-02  5.97771045E+00
  28   28   28     Se   34  --   2.18111291E+02  3.26729861E+01  6.37985676E-02  5.96073253E+00
  29   29   29     Se   34  --   1.94487652E+02  3.28442825E+01  3.59584348E-02  5.95549133E+00
  30   30   30     Se   34  --   2.08935839E+02  3.25910160E+01  5.06671551E-02  5.97215298E+00
  31   31   31     Se   34  --   2.18625689E+02  3.25129850E+01  1.85309793E-02  6.00788209E+00
  32   32   32     Se   34  --   2.06349457E+02  3.36692131E+01 -3.43701467E-02  5.99000809E+00
  33   33   33     Se   34  --   1.74545973E+02  3.30029354E+01 -9.63537955E-02  5.93253490E+00
  34   34   34     Se   34  --   1.82197900E+02  3.23699967E+01  9.07315657E-02  5.97273404E+00
  35   35   35     Hf   72  --   1.66443171E+02  6.72959449E+01  2.09636511E+00  1.17585955E+01
  36   36   36     Hf   72  --   1.71272631E+02  6.65220849E+01  2.12077565E+00  1.17728353E+01
  37   37   37     Hf   72  --   1.66433282E+02  6.84759632E+01  1.88081248E+00  1.17394386E+01
------------------------------------------------------------------------------------------------
  Sum                            6.29235918E+03  8.95954452E+02  2.00248040E-10  2.48000000E+02
```

critic2 took 18.2 s, reading the grids included, with 16 threads (AMD EPYC).

| Element | Valence | Mean N | Hirshfeld charge (e) | Bader charge (e) |
| --- | --- | --- | --- | --- |
| Ca | 10 | 9.835 | +0.165 | +1.520 |
| Hf | 12 | 11.757 | +0.243 | +2.086 |
| Se | 6 | 5.971 | +0.029 | +0.089 |
| S | 6 | 6.054 | -0.054 | -0.417 |

The nominal charges are oxidation states that were assumed with the composition, and not calculated, so they need not be this structure's. Against them the mean Bader charges are Ca +1.52 for +2 (76%), Hf +2.09 for +4 (52%), Se +0.09 for +4 (2%) and S -0.42 for -2 (21%).

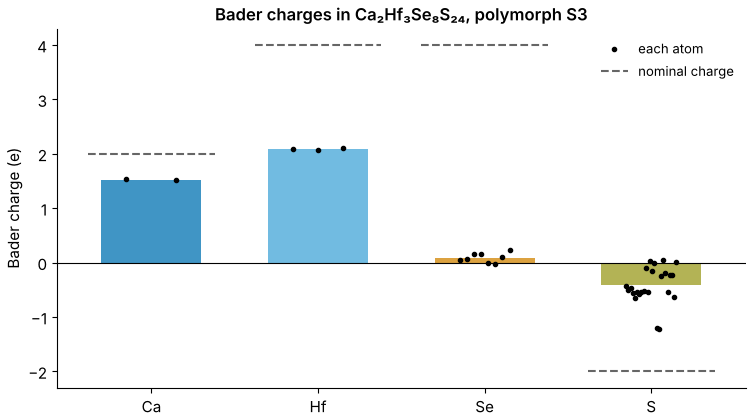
The Bader charge of each atom (dots) and each element's mean (bars), with the assumed nominal charges (dashed).

Neighbours are pairs with no third atom in the sphere that they span, and within 1.2 times either atom's nearest distance, with each distance scaled by the two covalent radii. A contact with under a fifth of the density of the densest one between the same elements is left out, as is one whose line dips twice. Along each pair's straight line the density of all electrons was interpolated, and its least value found. That lies close to the bond critical point of an unbent bond. It is low where closed shells touch, and higher where electrons are shared. Its place divides the distance into two radii.

| Pair | Distance (Å) | In the cell | Least density (e/Å³) | First radius (Å) | Second radius (Å) |
| --- | --- | --- | --- | --- | --- |
| S10–S12 | 1.992 | 1 | 1.149 | 1.00 | 1.00 |
| S14–S18 | 2.010 | 1 | 1.110 | 1.00 | 1.00 |
| S1–S22 | 2.034 | 1 | 1.035 | 1.00 | 1.04 |
| S13–S3 | 2.048 | 1 | 1.004 | 1.06 | 0.98 |
| S19–S24 | 2.064 | 1 | 1.017 | 1.05 | 1.01 |
| S12–S23 | 2.075 | 1 | 0.989 | 1.04 | 1.04 |
| S4–S9 | 2.084 | 1 | 0.931 | 1.04 | 1.04 |
| S20–S8 | 2.084 | 1 | 0.929 | 1.04 | 1.04 |
| S11–S21 | 2.092 | 1 | 0.949 | 1.03 | 1.07 |
| S24–S7 | 2.092 | 1 | 0.961 | 1.07 | 1.03 |
| S5–S6 | 2.107 | 1 | 0.907 | 1.05 | 1.05 |
| S18–S19 | 2.142 | 1 | 0.888 | 1.07 | 1.07 |
| S13–S14 | 2.178 | 1 | 0.838 | 1.09 | 1.09 |
| Se7–S2 | 2.157 | 1 | 0.875 | 1.08 | 1.08 |
| Se4–S17 | 2.185 | 1 | 0.849 | 1.07 | 1.11 |
| Se8–S17 | 2.207 | 1 | 0.825 | 1.08 | 1.13 |
| Se3–S21 | 2.238 | 1 | 0.785 | 1.10 | 1.14 |
| Se8–S22 | 2.331 | 1 | 0.676 | 1.14 | 1.19 |
| Se7–S10 | 2.377 | 1 | 0.622 | 1.19 | 1.19 |
| Se2–Se3 | 2.300 | 1 | 0.736 | 1.15 | 1.15 |
| Se1–Se5 | 2.304 | 1 | 0.737 | 1.15 | 1.15 |
| Se2–Se6 | 2.361 | 1 | 0.672 | 1.18 | 1.18 |
| Se1–Se4 | 2.397 | 1 | 0.644 | 1.20 | 1.20 |
| Se5–Se6 | 2.413 | 1 | 0.618 | 1.21 | 1.21 |
| Hf3–S16 | 2.462 | 1 | 0.530 | 1.18 | 1.28 |
| Hf2–S2 | 2.495 | 1 | 0.513 | 1.20 | 1.30 |
| Hf3–S5 | 2.508 | 1 | 0.485 | 1.20 | 1.30 |
| Hf1–S4 | 2.509 | 1 | 0.485 | 1.20 | 1.30 |
| Hf1–S1 | 2.522 | 1 | 0.474 | 1.21 | 1.31 |
| Hf3–S20 | 2.523 | 1 | 0.471 | 1.21 | 1.31 |
| Hf3–S15 | 2.527 | 1 | 0.467 | 1.21 | 1.31 |
| Hf1–S11 | 2.540 | 1 | 0.452 | 1.22 | 1.32 |
| Hf2–S3 | 2.556 | 1 | 0.444 | 1.23 | 1.33 |
| Hf2–S23 | 2.571 | 1 | 0.451 | 1.23 | 1.34 |
| Hf3–S6 | 2.604 | 1 | 0.388 | 1.25 | 1.35 |
| Hf3–S7 | 2.608 | 1 | 0.409 | 1.25 | 1.36 |
| Hf1–S9 | 2.612 | 1 | 0.389 | 1.25 | 1.36 |
| Hf2–S20 | 2.619 | 1 | 0.376 | 1.23 | 1.39 |
| Hf2–S15 | 2.623 | 1 | 0.394 | 1.26 | 1.36 |
| Hf2–S8 | 2.625 | 1 | 0.382 | 1.26 | 1.36 |
| Hf3–S8 | 2.628 | 1 | 0.371 | 1.26 | 1.37 |
| Hf1–S16 | 2.640 | 1 | 0.375 | 1.24 | 1.40 |
| Hf1–S6 | 2.699 | 1 | 0.329 | 1.27 | 1.43 |
| Hf2–S13 | 2.705 | 1 | 0.297 | 1.27 | 1.43 |
| Hf1–S22 | 2.713 | 1 | 0.318 | 1.28 | 1.44 |
| Hf1–S7 | 2.854 | 1 | 0.231 | 1.31 | 1.54 |
| Hf2–Se7 | 2.799 | 1 | 0.306 | 1.29 | 1.51 |
| Ca2–S9 | 2.738 | 1 | 0.221 | 1.23 | 1.51 |
| Ca1–S11 | 2.743 | 1 | 0.221 | 1.23 | 1.51 |
| Ca2–S23 | 2.782 | 1 | 0.184 | 1.28 | 1.50 |
| Ca2–S16 | 2.791 | 1 | 0.188 | 1.26 | 1.54 |
| Ca2–S4 | 2.811 | 1 | 0.182 | 1.26 | 1.55 |
| Ca2–S15 | 2.819 | 1 | 0.180 | 1.27 | 1.55 |
| Ca1–S15 | 2.833 | 1 | 0.177 | 1.27 | 1.56 |
| Ca1–S16 | 2.860 | 1 | 0.172 | 1.29 | 1.57 |
| Ca2–S5 | 2.919 | 1 | 0.148 | 1.31 | 1.61 |
| Ca1–S21 | 2.947 | 1 | 0.138 | 1.33 | 1.62 |
| Ca1–S5 | 2.997 | 1 | 0.126 | 1.35 | 1.65 |
| Ca1–S3 | 3.007 | 1 | 0.126 | 1.35 | 1.65 |
| Ca2–S19 | 3.113 | 1 | 0.089 | 1.40 | 1.71 |
| Ca1–S19 | 3.129 | 1 | 0.090 | 1.38 | 1.75 |
| Ca1–S13 | 3.207 | 1 | 0.074 | 1.44 | 1.76 |
| Ca1–S7 | 3.261 | 1 | 0.068 | 1.43 | 1.83 |
| Hf1–Hf3 | 3.517 | 1 | 0.134 | 1.72 | 1.79 |
| Hf2–Hf3 | 3.605 | 1 | 0.134 | 1.80 | 1.80 |

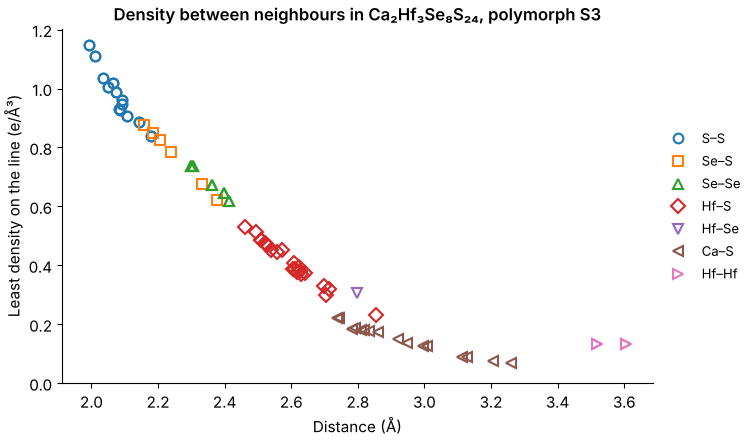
The least electron density on the straight line between each pair of neighbours, against their distance.

This is the density in e/Å³ along the densest contact of each pair of elements, against the share of the way from the first atom to the second.

| Share | S–S, 1.99 Å | Se–S, 2.16 Å | Se–Se, 2.30 Å | Hf–S, 2.46 Å | Hf–Se, 2.80 Å | Ca–S, 2.74 Å | Hf–Hf, 3.52 Å |
| --- | --- | --- | --- | --- | --- | --- | --- |
| 0.15 | 17.3 | 39.3 | 30.9 | 38.8 | 22.2 | 5.88 | 9.34 |
| 0.20 | 4.51 | 11.7 | 8.38 | 12 | 7.59 | 3.89 | 3.17 |
| 0.25 | 1.9 | 3.79 | 2.77 | 5.46 | 3.25 | 2.05 | 1.09 |
| 0.30 | 1.43 | 1.76 | 1.42 | 2.64 | 1.41 | 0.975 | 0.408 |
| 0.35 | 1.31 | 1.19 | 1.01 | 1.33 | 0.654 | 0.471 | 0.207 |
| 0.40 | 1.22 | 0.989 | 0.847 | 0.762 | 0.381 | 0.271 | 0.15 |
| 0.45 | 1.17 | 0.901 | 0.762 | 0.56 | 0.308 | 0.221 | 0.136 |
| 0.50 | 1.15 | 0.875 | 0.737 | 0.535 | 0.324 | 0.248 | 0.134 |
| 0.55 | 1.17 | 0.902 | 0.771 | 0.61 | 0.393 | 0.33 | 0.138 |
| 0.60 | 1.23 | 0.973 | 0.864 | 0.755 | 0.51 | 0.467 | 0.152 |
| 0.65 | 1.32 | 1.07 | 1.04 | 0.954 | 0.69 | 0.67 | 0.204 |
| 0.70 | 1.44 | 1.2 | 1.44 | 1.18 | 0.953 | 0.936 | 0.395 |
| 0.75 | 1.91 | 1.48 | 2.79 | 1.41 | 1.44 | 1.23 | 1.05 |
| 0.80 | 4.52 | 3.06 | 8.39 | 1.98 | 3.24 | 1.58 | 3.12 |
| 0.85 | 17.3 | 12.2 | 30.9 | 6.46 | 13.3 | 3.85 | 9.3 |

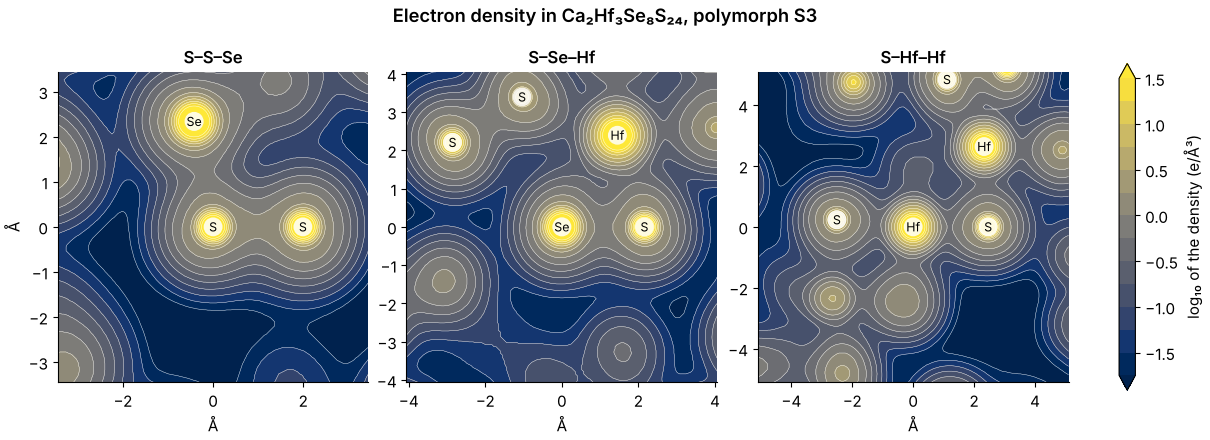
The density of all electrons in planes through S–S–Se, S–Se–Hf and S–Hf–Hf, with contours a quarter of a decade apart. Atoms within 0.35 Å of a plane are labelled.

The electron localisation function, ELF, is near 1 where electrons pair, 0.5 in a uniform gas, and near 0 between closed shells. It was found from the smooth valence orbitals on a grid of 50×54×84 points, so it is only qualitative near a nucleus, and means nothing inside the cores. These are its values along the same lines.

| Share | S–S | Se–S | Se–Se | Hf–S | Hf–Se | Ca–S | Hf–Hf |
| --- | --- | --- | --- | --- | --- | --- | --- |
| 0.25 | 0.54 | 0.62 | 0.66 | 0.86 | 0.81 | 0.85 | 0.53 |
| 0.30 | 0.69 | 0.69 | 0.71 | 0.76 | 0.58 | 0.69 | 0.17 |
| 0.35 | 0.77 | 0.73 | 0.75 | 0.51 | 0.27 | 0.35 | 0.08 |
| 0.40 | 0.81 | 0.76 | 0.76 | 0.28 | 0.14 | 0.12 | 0.09 |
| 0.45 | 0.82 | 0.76 | 0.76 | 0.26 | 0.19 | 0.11 | 0.14 |
| 0.50 | 0.83 | 0.76 | 0.77 | 0.44 | 0.42 | 0.33 | 0.15 |
| 0.55 | 0.83 | 0.76 | 0.78 | 0.69 | 0.67 | 0.67 | 0.13 |
| 0.60 | 0.82 | 0.75 | 0.78 | 0.82 | 0.79 | 0.83 | 0.09 |
| 0.65 | 0.79 | 0.72 | 0.78 | 0.86 | 0.84 | 0.88 | 0.07 |
| 0.70 | 0.72 | 0.64 | 0.74 | 0.86 | 0.86 | 0.89 | 0.13 |
| 0.75 | 0.57 | 0.50 | 0.69 | 0.80 | 0.85 | 0.87 | 0.47 |

| Pair | Mean ELF where the density is least |
| --- | --- |
| S–S | 0.80 |
| Se–S | 0.77 |
| Se–Se | 0.76 |
| Hf–S | 0.30 |
| Hf–Se | 0.23 |
| Ca–S | 0.07 |
| Hf–Hf | 0.13 |

Its maxima above 0.6 that lie over 0.45 Å from every nucleus mark bonding pairs, lone pairs, or the closed outer shell of an anion or a cation. One this close to a heavy atom can lie inside its core. In a void with almost no density the function is unreliable. Those over 0.5 Å beyond the nearest atom's covalent radius aren't listed. This is the highest beside each site.

| Nearest site | ELF | Fractional position | Distance (Å) | Next nearest | Its distance (Å) |
| --- | --- | --- | --- | --- | --- |
| Se8 | 0.96 | 0.100 0.944 0.083 | 0.91 | S17 | 2.62 |
| S24 | 0.96 | 0.380 0.278 0.393 | 0.83 | S19 | 2.42 |
| S13 | 0.96 | 0.280 0.481 0.571 | 0.79 | S14 | 2.47 |
| S12 | 0.96 | 0.900 0.167 0.810 | 0.81 | S23 | 2.37 |
| Se3 | 0.96 | 0.420 0.870 0.143 | 0.91 | S21 | 2.48 |
| S18 | 0.96 | 0.420 0.093 0.667 | 0.82 | S19 | 2.42 |
| S19 | 0.96 | 0.160 0.204 0.512 | 0.82 | Ca2 | 2.37 |
| S21 | 0.96 | 0.200 0.685 0.226 | 0.88 | S11 | 2.53 |
| Se4 | 0.96 | 0.360 0.315 0.071 | 0.88 | S17 | 2.45 |
| S14 | 0.96 | 0.100 0.333 0.679 | 0.79 | S18 | 2.34 |
| S10 | 0.96 | 0.700 0.037 0.917 | 0.79 | S12 | 2.28 |
| Se5 | 0.96 | 0.140 0.556 0.893 | 0.94 | Se1 | 2.67 |
| S22 | 0.96 | 0.780 0.259 0.048 | 0.83 | S1 | 2.52 |
| S17 | 0.95 | 0.120 0.278 0.940 | 0.88 | Se4 | 2.57 |
| Se2 | 0.95 | 0.460 0.537 0.071 | 0.93 | Se3 | 2.68 |
| Se1 | 0.95 | 0.080 0.593 0.119 | 0.90 | Se5 | 2.76 |
| Se7 | 0.95 | 0.460 0.352 0.917 | 0.85 | S2 | 2.61 |
| Se6 | 0.95 | 0.360 0.778 0.869 | 0.93 | Se2 | 2.66 |
| S9 | 0.95 | 0.980 0.352 0.226 | 0.85 | Se1 | 2.51 |
| S20 | 0.95 | 0.940 0.630 0.714 | 0.80 | S8 | 2.48 |
| S8 | 0.95 | 0.660 0.889 0.702 | 0.90 | S20 | 2.58 |
| S7 | 0.95 | 0.460 0.981 0.345 | 0.84 | S24 | 2.45 |
| S6 | 0.94 | 0.840 0.667 0.286 | 0.84 | S5 | 2.51 |
| S4 | 0.94 | 0.640 0.407 0.238 | 0.87 | S9 | 2.51 |
| S23 | 0.94 | 0.680 0.204 0.631 | 0.84 | S12 | 2.52 |
| S11 | 0.94 | 0.200 0.019 0.226 | 0.84 | S21 | 2.47 |
| S2 | 0.94 | 0.780 0.444 0.917 | 0.84 | Se7 | 2.65 |
| S3 | 0.94 | 0.240 0.759 0.631 | 0.85 | Ca1 | 2.38 |
| S5 | 0.94 | 0.040 0.481 0.440 | 0.89 | Ca2 | 2.23 |
| S1 | 0.94 | 0.580 0.056 0.119 | 0.84 | S22 | 2.50 |
| S15 | 0.91 | 0.640 0.481 0.476 | 0.94 | Ca2 | 2.01 |
| S16 | 0.90 | 0.900 0.074 0.500 | 0.86 | Ca2 | 2.03 |
| Hf1 | 0.88 | 0.840 0.074 0.250 | 0.53 | S22 | 2.18 |
| Hf3 | 0.88 | 0.740 0.722 0.500 | 0.54 | S15 | 1.99 |
| Hf2 | 0.88 | 0.580 0.537 0.655 | 0.53 | S15 | 2.13 |
| Ca2 | 0.87 | 0.820 0.278 0.464 | 0.60 | S16 | 2.41 |
| Ca1 | 0.87 | 0.300 0.852 0.452 | 0.64 | S19 | 2.68 |

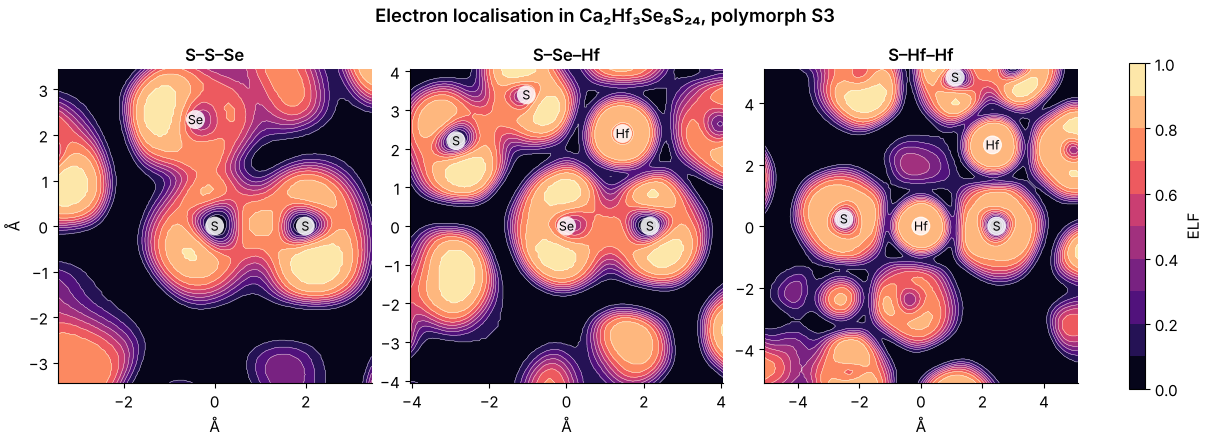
The electron localisation function of the valence electrons in planes through S–S–Se, S–Se–Hf and S–Hf–Hf. Atoms within 0.35 Å of a plane are labelled, and values inside their cores mean nothing. Any specks or ragged edges where the density is low are numerical noise.

VASP averages an electron's electrostatic energy in the smooth density over a small sphere round each nucleus. Between atoms of one element, a lower energy tends to bind the core electrons more tightly. It isn't a core level, which also feels exchange and correlation, and the true shape of the atom's own shells inside its sphere. So calculated core levels can split by more or less. These are VASP's values in eV, with the atoms in order of atomic number.

```
 average (electrostatic) potential at core
       1-141.1372       2-141.2207       3-141.7872       4-141.0390       5-141.5126
       6-141.4226       7-141.6081       8-141.5176       9-140.9518      10-141.8117
      11-140.9689      12-142.2325      13-142.9769      14-142.8087      15-140.2715
      16-140.0465      17-141.8053      18-142.9131      19-142.9025      20-141.6241
      21-141.9242      22-141.9781      23-140.8819      24-142.6345      25-100.4650
      26-100.0598      27 -59.5624      28 -59.8086      29 -59.7126      30 -59.5227
      31 -59.5351      32 -59.6862      33 -60.0998      34 -59.5864      35 -95.3813
      36 -95.5212      37 -95.4684
```

| Site | Energy at the core (eV) | Below the element's mean (eV) | Madelung potential of the Bader charges (V) | Of the nominal charges (V) |
| --- | --- | --- | --- | --- |
| Ca1 | -100.465 | +0.20 | -9.24 | -49.59 |
| Ca2 | -100.060 | -0.20 | -9.99 | -52.85 |
| Hf1 | -95.381 | -0.08 | -14.13 | -42.13 |
| Hf2 | -95.521 | +0.06 | -13.29 | -49.38 |
| Hf3 | -95.468 | +0.01 | -13.40 | -64.45 |
| Se1 | -59.562 | -0.13 | -2.32 | +28.60 |
| Se2 | -59.809 | +0.12 | -2.22 | +33.46 |
| Se3 | -59.713 | +0.02 | -3.04 | +4.27 |
| Se4 | -59.523 | -0.17 | -3.24 | +14.47 |
| Se5 | -59.535 | -0.15 | -1.71 | +24.89 |
| Se6 | -59.686 | 0.00 | -1.07 | +27.25 |
| Se7 | -60.100 | +0.41 | -1.10 | -11.30 |
| Se8 | -59.586 | -0.10 | -3.78 | +6.72 |
| S1 | -141.137 | -0.53 | +3.15 | +35.06 |
| S2 | -141.221 | -0.45 | +4.39 | +38.69 |
| S3 | -141.787 | +0.12 | +5.91 | -5.45 |
| S4 | -141.039 | -0.63 | +5.04 | +7.50 |
| S5 | -141.513 | -0.15 | +7.75 | -17.35 |
| S6 | -141.423 | -0.24 | +6.04 | +4.20 |
| S7 | -141.608 | -0.06 | +7.85 | -9.11 |
| S8 | -141.518 | -0.15 | +6.47 | -10.93 |
| S9 | -140.952 | -0.71 | +4.40 | +8.95 |
| S10 | -141.812 | +0.15 | -0.88 | +20.20 |
| S11 | -140.969 | -0.70 | +5.84 | +14.38 |
| S12 | -142.232 | +0.57 | -2.31 | -0.89 |
| S13 | -142.977 | +1.31 | +2.59 | -25.19 |
| S14 | -142.809 | +1.14 | – | -20.16 |
| S15 | -140.272 | -1.39 | +14.82 | -11.70 |
| S16 | -140.047 | -1.62 | +14.84 | -13.11 |
| S17 | -141.805 | +0.14 | +0.17 | +59.26 |
| S18 | -142.913 | +1.25 | -0.84 | -28.40 |
| S19 | -142.903 | +1.24 | +2.71 | -36.67 |
| S20 | -141.624 | -0.04 | +6.66 | -8.64 |
| S21 | -141.924 | +0.26 | +0.75 | +21.61 |
| S22 | -141.978 | +0.31 | +0.68 | +40.00 |
| S23 | -140.882 | -0.78 | +6.98 | -18.84 |
| S24 | -142.635 | +0.97 | -0.67 | -30.29 |

The Madelung potentials are Ewald sums over point charges at the other nuclei. A higher one binds electrons more tightly, but it leaves out the atom's own charge and the shapes of its neighbours, so it need not follow small shifts. Their energy, E = ½ Σ qV, is -2.61 eV per atom with the Bader charges and -4.62 with the nominal ones.

## Thermal expansion and heat capacity of polymorph S3

The phonons here are calculated in the learned interatomic potential that was used for the structure search.

A harmonic crystal doesn't expand. A real one does because its frequencies change with strain, so that straining it can lower the phonons' free energy at the cost of some elastic energy. Two routes are taken. The first expands to first order about the static structure, which gives every direction. The second finds the least of the free energy over several volumes, which also gives the bulk modulus against temperature, but it keeps the static shape of the cell at each volume. Neither includes the change of frequency that the phonons' own amplitudes bring.

### Polymorph S3

The structure (P1, 37 atoms) was taken from DFT and relaxed again in the learned potential, since phonons need a structure at rest in the forces that are used. Its volume went from 25.201 to 24.983 Å³ per atom, a change of −0.9%, and the furthest that an atom moved within the cell was 0.094 Å. The conventional cell is then a = 8.149, b = 8.635 and c = 13.950 Å, with α = 78.0°, β = 89.9° and γ = 74.7°.

The force constants come from moving each of the 37 atoms of the primitive cell by ±0.02 Å along three axes, in a supercell of 1813 atoms whose shortest repeat is 36.4 Å. On a mesh of 10×8×6 wave vectors, which avoids Γ, the frequencies reach 15.94 THz and average 6.35 THz. The lowest is 0.14 THz, so none is imaginary.

The mesh's modes are spread as follows, per atom of the crystal. Each mode is divided among the elements by their shares of its kinetic energy.

| Frequency (THz) | All | S | Ca | Se | Hf |
| --- | --- | --- | --- | --- | --- |
| 0.00 to 0.53 | 0.0176 | 0.0062 | 0.0004 | 0.0072 | 0.0037 |
| 0.53 to 1.06 | 0.1370 | 0.0362 | 0.0023 | 0.0800 | 0.0186 |
| 1.06 to 1.59 | 0.1812 | 0.0742 | 0.0042 | 0.0745 | 0.0283 |
| 1.59 to 2.13 | 0.1529 | 0.0729 | 0.0045 | 0.0558 | 0.0198 |
| 2.13 to 2.66 | 0.2140 | 0.1019 | 0.0100 | 0.0648 | 0.0373 |
| 2.66 to 3.19 | 0.1851 | 0.0819 | 0.0155 | 0.0653 | 0.0225 |
| 3.19 to 3.72 | 0.1705 | 0.0940 | 0.0168 | 0.0338 | 0.0260 |
| 3.72 to 4.25 | 0.1038 | 0.0503 | 0.0150 | 0.0305 | 0.0080 |
| 4.25 to 4.78 | 0.1572 | 0.1018 | 0.0097 | 0.0334 | 0.0122 |
| 4.78 to 5.31 | 0.0860 | 0.0573 | 0.0128 | 0.0095 | 0.0065 |
| 5.31 to 5.85 | 0.0998 | 0.0785 | 0.0106 | 0.0080 | 0.0027 |
| 5.85 to 6.38 | 0.0909 | 0.0701 | 0.0143 | 0.0029 | 0.0036 |
| 6.38 to 6.91 | 0.1204 | 0.1040 | 0.0053 | 0.0055 | 0.0056 |
| 6.91 to 7.44 | 0.1511 | 0.1081 | 0.0064 | 0.0306 | 0.0060 |
| 7.44 to 7.97 | 0.1604 | 0.0946 | 0.0064 | 0.0535 | 0.0059 |
| 7.97 to 8.50 | 0.1611 | 0.1109 | 0.0136 | 0.0275 | 0.0091 |
| 8.50 to 9.03 | 0.1893 | 0.1363 | 0.0089 | 0.0283 | 0.0157 |
| 9.03 to 9.56 | 0.0811 | 0.0662 | 0.0010 | 0.0047 | 0.0091 |
| 9.56 to 10.10 | 0.0270 | 0.0222 | 0.0036 | 0.0002 | 0.0010 |
| 10.10 to 10.63 | 0.0270 | 0.0210 | 0.0000 | 0.0060 | 0.0000 |
| 10.63 to 11.16 | 0.0541 | 0.0442 | 0.0006 | 0.0083 | 0.0009 |
| 11.16 to 11.69 | 0.0541 | 0.0419 | 0.0000 | 0.0120 | 0.0001 |
| 11.69 to 12.22 | 0.0270 | 0.0270 | 0.0000 | 0.0000 | 0.0000 |
| 12.75 to 13.28 | 0.0270 | 0.0270 | 0.0000 | 0.0000 | 0.0000 |
| 13.28 to 13.82 | 0.0541 | 0.0477 | 0.0000 | 0.0061 | 0.0003 |
| 13.82 to 14.35 | 0.0270 | 0.0269 | 0.0000 | 0.0001 | 0.0000 |
| 14.35 to 14.88 | 0.0811 | 0.0808 | 0.0001 | 0.0001 | 0.0001 |
| 14.88 to 15.41 | 0.0811 | 0.0808 | 0.0001 | 0.0001 | 0.0001 |
| 15.41 to 15.94 | 0.0811 | 0.0809 | 0.0000 | 0.0000 | 0.0002 |

#### Heat capacity and entropy

With x = hν/kT, a mode adds k·x²eˣ/(eˣ − 1)² to the heat capacity, k[x/(eˣ − 1) − ln(1 − e⁻ˣ)] to the entropy, and hν/2 + kT ln(1 − e⁻ˣ) to the free energy. These are averaged over the mesh, and given per atom. The mean square frequency is 57.72 THz², which corresponds to a Debye temperature of (h/k)·√(5⟨ν²⟩/3) = 471 K.

| T (K) | Free energy (meV) | Energy (meV) | Entropy (k) | Cv (k) | Cv (J/(g K)) |
| --- | --- | --- | --- | --- | --- |
| 0 | 39.36 | 39.36 | 0.0000 | 0.0000 | 0.0000 |
| 30 | 39.11 | 39.85 | 0.2881 | 0.4880 | 0.0744 |
| 40 | 38.79 | 40.36 | 0.4568 | 0.6922 | 0.1056 |
| 50 | 38.32 | 41.04 | 0.6319 | 0.8812 | 0.1344 |
| 75 | 36.48 | 43.40 | 1.0705 | 1.2980 | 0.1980 |
| 100 | 33.72 | 46.58 | 1.4924 | 1.6381 | 0.2499 |
| 125 | 30.07 | 50.41 | 1.8879 | 1.9057 | 0.2907 |
| 150 | 25.61 | 54.75 | 2.2545 | 2.1133 | 0.3223 |
| 200 | 14.45 | 64.52 | 2.9049 | 2.3984 | 0.3658 |
| 250 | 0.71 | 75.26 | 3.4604 | 2.5733 | 0.3925 |
| 300 | −15.26 | 86.60 | 3.9402 | 2.6849 | 0.4095 |
| 350 | −33.16 | 98.34 | 4.3600 | 2.7592 | 0.4209 |
| 400 | −52.76 | 110.35 | 4.7320 | 2.8107 | 0.4287 |
| 450 | −73.88 | 122.54 | 5.0653 | 2.8476 | 0.4344 |
| 500 | −96.36 | 134.87 | 5.3668 | 2.8749 | 0.4385 |
| 600 | −144.95 | 159.82 | 5.8945 | 2.9115 | 0.4441 |
| 700 | −197.73 | 185.01 | 6.3451 | 2.9343 | 0.4476 |
| 800 | −254.14 | 210.37 | 6.7380 | 2.9493 | 0.4499 |
| 900 | −313.73 | 235.83 | 7.0860 | 2.9597 | 0.4515 |
| 1000 | −376.16 | 261.37 | 7.3983 | 2.9673 | 0.4526 |

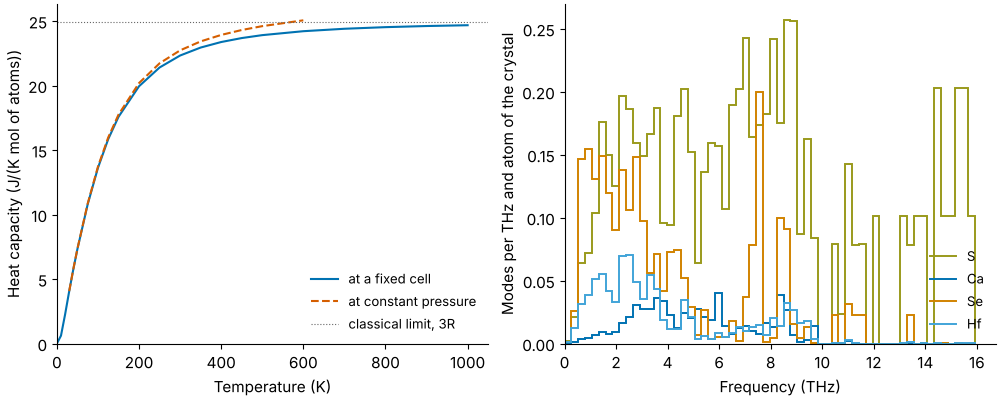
The lattice's heat capacity in S3 (left), and the density of the phonons from which it comes, divided among the elements by their shares of each mode's kinetic energy (right). The curve at constant pressure ends before the strain from warming passes 1.7% in the mean or 3% in one direction.

#### Stiffness

The cell was strained by ±0.6% in each of the six Voigt directions, with shears as engineering strains, and its atoms were relaxed each time. x, y and z are the Cartesian axes in which the conventional cell's unit vectors are a = (1.000, 0.000, 0.000), b = (0.265, 0.964, 0.001), c = (0.001, 0.216, 0.976). Stresses are in GPa, and positive in tension.

| Strain | xx | yy | zz | yz | xz | xy | Energy (meV/atom) | Largest shift (Å) |
| --- | --- | --- | --- | --- | --- | --- | --- | --- |
| +xx | 0.166 | 0.052 | 0.061 | −0.004 | 0.004 | 0.010 | 0.078 | 0.026 |
| −xx | −0.177 | −0.054 | −0.065 | 0.005 | −0.004 | −0.012 | 0.083 | 0.025 |
| +yy | 0.051 | 0.183 | 0.049 | 0.007 | 0.003 | 0.003 | 0.087 | 0.019 |
| −yy | −0.054 | −0.196 | −0.052 | −0.007 | −0.004 | −0.004 | 0.092 | 0.019 |
| +zz | 0.059 | 0.047 | 0.186 | −0.010 | −0.012 | −0.017 | 0.088 | 0.032 |
| −zz | −0.066 | −0.053 | −0.206 | 0.014 | 0.012 | 0.017 | 0.095 | 0.028 |
| +yz | −0.005 | 0.006 | −0.013 | 0.049 | −0.014 | 0.000 | 0.023 | 0.025 |
| −yz | 0.003 | −0.008 | 0.010 | −0.048 | 0.015 | 0.000 | 0.022 | 0.025 |
| +xz | 0.003 | 0.004 | −0.013 | −0.014 | 0.050 | −0.011 | 0.023 | 0.018 |
| −xz | −0.005 | −0.004 | 0.011 | 0.015 | −0.050 | 0.011 | 0.024 | 0.018 |
| +xy | 0.010 | 0.003 | −0.017 | 0.000 | −0.011 | 0.049 | 0.024 | 0.017 |
| −xy | −0.012 | −0.005 | 0.017 | 0.000 | 0.011 | −0.049 | 0.023 | 0.017 |

Each column of the stiffness is the difference between two such stresses over 0.012. So C₁₁ = (0.166 − (−0.177))/0.012 = 28.6 GPa. Making the matrix symmetric and giving it the relaxed structure's symmetry changes no entry by more than 0.1 GPa.

| C (GPa) | xx | yy | zz | yz | xz | xy |
| --- | --- | --- | --- | --- | --- | --- |
| xx | 28.6 | 8.8 | 10.5 | −0.7 | 0.7 | 1.8 |
| yy | 8.8 | 31.6 | 8.4 | 1.2 | 0.6 | 0.6 |
| zz | 10.5 | 8.4 | 32.6 | −2.0 | −2.0 | −2.8 |
| yz | −0.7 | 1.2 | −2.0 | 8.1 | −2.4 | 0.0 |
| xz | 0.7 | 0.6 | −2.0 | −2.4 | 8.3 | −1.8 |
| xy | 1.8 | 0.6 | −2.8 | 0.0 | −1.8 | 8.1 |

Its least eigenvalue is 4.2 GPa, so it resists every strain. Its inverse is the compliance S, and one over the sum of S's upper left nine entries is the static bulk modulus under even pressure, 16.4 GPa.

#### Grüneisen parameters

The force constants were calculated again in each of the twelve strained cells. A mode with eigenvector e and angular frequency ω then has γᵢ = −⟨e|∂D/∂εᵢ|e⟩/(2ω²) = −∂ln ω/∂εᵢ, where D is the dynamical matrix, and its volume parameter is the mean of γ along x, y and z. The optical modes at Γ are these. Modes within 0.005 THz share their mean. No separate long-range electric term is added to the phonons, so the splitting of longitudinal from transverse optical modes is missing at Γ and rough near it.

| Mode | THz | Mostly | γ xx | γ yy | γ zz | γ volume |
| --- | --- | --- | --- | --- | --- | --- |
| 4 | 0.64 | Se 69% | 5.26 | 3.20 | 5.83 | 4.76 |
| 5 | 0.79 | Se 62% | 0.63 | 2.51 | 3.52 | 2.22 |
| 6 | 1.00 | Se 73% | 3.01 | 1.83 | 4.18 | 3.01 |
| 7 | 1.13 | Se 62% | 1.59 | 2.14 | 1.89 | 1.87 |
| 8 | 1.23 | S 43% | 1.44 | 1.10 | 1.91 | 1.48 |
| 9 | 1.28 | Se 50% | 1.55 | 2.67 | 2.75 | 2.32 |
| 10 | 1.35 | Se 41% | 2.52 | 0.93 | 1.12 | 1.52 |
| 11 | 1.47 | S 61% | 2.12 | 1.44 | 0.68 | 1.41 |
| 12 | 1.57 | Se 53% | 1.81 | 0.97 | 2.43 | 1.74 |
| 13 | 1.60 | S 45% | 4.21 | 0.94 | 1.69 | 2.28 |
| 14 | 1.63 | S 51% | 1.26 | 1.20 | 1.69 | 1.38 |
| 15 | 1.76 | S 50% | 1.47 | 0.65 | 0.81 | 0.98 |
| 16 | 1.79 | S 69% | 3.37 | 0.33 | 1.36 | 1.69 |
| 17 | 1.99 | Se 56% | 1.69 | 0.76 | 0.56 | 1.00 |
| 18 | 2.07 | Se 59% | 0.54 | 1.14 | 1.38 | 1.02 |
| 19 | 2.14 | S 39% | 0.43 | 0.78 | 0.83 | 0.68 |
| 20 | 2.19 | Se 44% | 1.59 | 0.83 | 1.44 | 1.29 |
| 21 | 2.29 | S 42% | 0.64 | 0.92 | 0.94 | 0.83 |
| 22 | 2.36 | S 72% | 2.19 | 1.34 | 0.71 | 1.41 |
| 23 | 2.37 | S 57% | 1.58 | 0.16 | 1.63 | 1.12 |
| 24 | 2.51 | S 46% | 1.54 | 1.08 | 0.99 | 1.20 |
| 25 | 2.52 | S 63% | 0.57 | 0.81 | 0.76 | 0.71 |
| 26 | 2.57 | Hf 34% | 1.08 | 0.43 | 1.44 | 0.98 |
| 27 | 2.73 | Se 53% | 1.19 | 0.48 | 1.26 | 0.98 |
| 28 | 2.78 | S 40% | 0.61 | 0.96 | 0.72 | 0.76 |
| 29 | 2.83 | Se 43% | 1.21 | 1.11 | 0.98 | 1.10 |
| 30 | 2.86 | S 66% | 1.23 | 1.23 | 0.61 | 1.02 |
| 31 | 3.04 | S 40% | 1.15 | 0.79 | 0.89 | 0.94 |
| 32 | 3.11 | Se 45% | 0.16 | 0.72 | 0.45 | 0.44 |
| 33 | 3.16 | Se 55% | 0.25 | 0.62 | 0.86 | 0.58 |
| 34 | 3.23 | S 50% | 1.09 | 0.52 | 0.67 | 0.76 |
| 35 | 3.28 | S 43% | 0.91 | 0.64 | 0.71 | 0.75 |
| 36 | 3.46 | S 80% | 0.52 | 1.08 | 0.49 | 0.70 |
| 37 | 3.53 | S 54% | 1.23 | 1.27 | 0.75 | 1.08 |
| 38 | 3.57 | S 60% | 1.07 | 0.95 | 0.92 | 0.98 |
| 39 | 3.64 | S 63% | 1.26 | 0.42 | 0.72 | 0.80 |
| 40 | 3.71 | Se 67% | 0.31 | 0.12 | 0.81 | 0.41 |
| 41 | 3.82 | S 63% | 0.11 | 0.40 | 0.74 | 0.42 |
| 42 | 4.02 | S 47% | 0.77 | 0.32 | 0.44 | 0.51 |
| 43 | 4.11 | S 43% | 0.85 | 0.17 | 0.32 | 0.45 |
| 44 | 4.37 | S 54% | 0.29 | 0.29 | 0.31 | 0.30 |
| 45 | 4.47 | S 84% | 0.40 | 0.56 | 0.41 | 0.46 |
| 46 | 4.51 | S 62% | 0.68 | 0.59 | 0.52 | 0.60 |
| 47 | 4.61 | S 62% | 0.11 | 0.26 | 0.75 | 0.37 |
| 48 | 4.70 | S 53% | 0.37 | 0.15 | 0.66 | 0.39 |
| 49 | 4.72 | S 77% | 0.89 | 0.48 | 0.58 | 0.65 |
| 50 | 4.82 | S 57% | 0.42 | 0.20 | 0.98 | 0.53 |
| 51 | 4.92 | S 85% | 0.48 | 0.09 | 0.57 | 0.38 |
| 52 | 5.24 | S 58% | −0.29 | 0.13 | 1.27 | 0.37 |
| 53 | 5.42 | S 71% | 0.75 | 0.29 | 0.50 | 0.51 |
| 54 | 5.50 | S 88% | 0.70 | 0.69 | 0.56 | 0.65 |
| 55 | 5.78 | S 93% | 0.60 | 0.84 | 0.65 | 0.70 |
| 56 | 5.84 | S 84% | 0.25 | 1.04 | 0.74 | 0.68 |
| 57 | 6.04 | S 80% | 0.27 | 0.31 | 0.44 | 0.34 |
| 58 | 6.15 | S 45% | 1.31 | 1.83 | 0.55 | 1.23 |
| 59 | 6.23 | S 84% | 0.31 | 0.85 | 1.73 | 0.97 |
| 60 | 6.37 | S 80% | 0.19 | 0.21 | 0.37 | 0.25 |
| 61 | 6.51 | S 87% | 0.29 | 0.33 | 0.08 | 0.24 |
| 62 | 6.68 | S 85% | 0.38 | 0.32 | 0.23 | 0.31 |
| 63 | 6.81 | S 92% | 0.35 | 0.62 | 0.25 | 0.41 |
| 64 | 6.92 | S 85% | 0.43 | 0.89 | 0.30 | 0.54 |
| 65 | 6.98 | S 91% | 0.87 | 1.29 | 0.44 | 0.87 |
| 66 | 7.08 | S 92% | 0.53 | 0.86 | 0.29 | 0.56 |
| 67 | 7.17 | Se 95% | −0.28 | −0.01 | 0.02 | −0.09 |
| 68 | 7.28 | S 82% | 0.02 | 0.22 | 0.41 | 0.22 |
| 69 | 7.34 | S 77% | 0.28 | 0.30 | 0.33 | 0.30 |
| 70 | 7.48 | S 77% | 0.68 | 0.48 | 0.19 | 0.45 |
| 71 | 7.52 | Se 90% | −0.22 | 0.06 | 0.11 | −0.02 |
| 72 | 7.54 | S 73% | 0.22 | 0.54 | 0.14 | 0.30 |
| 73 | 7.57 | Se 74% | 0.09 | 0.04 | 0.08 | 0.07 |
| 74 | 7.79 | S 87% | 0.27 | 0.60 | 0.56 | 0.48 |
| 75 | 7.86 | S 87% | 0.17 | 0.52 | 0.55 | 0.41 |
| 76 | 7.99 | S 83% | 0.81 | 0.12 | 0.48 | 0.47 |
| 77 | 8.03 | S 92% | 0.69 | 0.57 | 0.39 | 0.55 |
| 78 | 8.20 | S 84% | 0.35 | 0.47 | 0.27 | 0.36 |
| 79 | 8.34 | S 68% | 0.39 | 0.13 | 0.29 | 0.27 |
| 80 | 8.36 | Se 63% | 0.08 | 0.17 | 0.15 | 0.13 |
| 81 | 8.40 | S 66% | 0.40 | 0.63 | 0.74 | 0.59 |
| 82 | 8.52 | S 60% | 0.65 | 0.71 | 0.63 | 0.66 |
| 83 | 8.55 | Se 65% | 0.27 | 0.34 | 0.33 | 0.32 |
| 84 | 8.64 | S 75% | 0.12 | 0.47 | 0.23 | 0.27 |
| 85 | 8.71 | S 86% | 0.46 | 0.19 | 0.28 | 0.31 |
| 86 | 8.79 | S 84% | 0.24 | 0.45 | 0.48 | 0.39 |
| 87 | 8.85 | S 88% | 0.15 | 0.47 | 0.37 | 0.33 |
| 88 | 8.93 | S 82% | −0.02 | 0.14 | 0.14 | 0.09 |
| 89 | 9.11 | S 79% | 0.32 | 0.29 | 0.50 | 0.37 |
| 90 | 9.27 | S 89% | 0.40 | 0.39 | 0.28 | 0.35 |
| 91 | 9.32 | S 79% | 0.66 | 0.16 | 0.23 | 0.35 |
| 92 | 9.62 | S 82% | 0.04 | 0.09 | 0.80 | 0.31 |
| 93 | 10.58 | S 78% | 0.04 | −0.07 | −0.10 | −0.05 |
| 94 | 10.85 | S 95% | 0.77 | 1.61 | 0.06 | 0.81 |
| 95 | 11.14 | S 70% | 0.09 | 0.19 | −0.26 | 0.01 |
| 96 | 11.40 | S 77% | 0.19 | −0.15 | 0.49 | 0.18 |
| 97 | 11.62 | S 78% | −0.06 | 0.21 | −0.11 | 0.01 |
| 98 | 12.06 | S 100% | −0.05 | 0.12 | 0.10 | 0.06 |
| 99 | 13.26 | S 100% | −0.05 | 0.00 | 0.03 | −0.01 |
| 100 | 13.47 | S 77% | 0.04 | −0.08 | −0.01 | −0.02 |
| 101 | 13.68 | S 100% | −0.01 | 0.02 | −0.01 | 0.00 |
| 102 | 14.05 | S 100% | 0.02 | 0.06 | 0.11 | 0.07 |
| 103 | 14.41 | S 100% | 0.03 | −0.01 | 0.12 | 0.04 |
| 104 | 14.59 | S 100% | −0.14 | 0.18 | 0.04 | 0.03 |
| 105 | 14.70 | S 100% | 0.10 | 0.20 | 0.50 | 0.27 |
| 106 | 14.95 | S 100% | 0.08 | 0.00 | 0.00 | 0.03 |
| 107 | 15.23 | S 100% | −0.02 | 0.07 | 0.00 | 0.01 |
| 108 | 15.32 | S 100% | −0.02 | 0.03 | 0.11 | 0.04 |
| 109 | 15.44 | S 100% | 0.21 | 0.07 | −0.11 | 0.06 |
| 110 | 15.66 | S 100% | 0.30 | −0.02 | −0.02 | 0.09 |
| 111 | 15.93 | S 100% | −0.10 | 0.03 | 0.15 | 0.03 |

Over the whole mesh, with the branches numbered by frequency at each wave vector:

| Branch | Range (THz) | Mean γ | Its standard deviation | Heat capacity at 300 K (k) | Mostly |
| --- | --- | --- | --- | --- | --- |
| 1 | 0.14 to 0.67 | 3.79 | 1.12 | 0.999 | Se 46% |
| 2 | 0.17 to 0.74 | 3.25 | 0.72 | 0.999 | Se 62% |
| 3 | 0.24 to 0.84 | 2.93 | 0.53 | 0.999 | Se 62% |
| 4 | 0.62 to 0.93 | 2.69 | 0.49 | 0.998 | Se 59% |
| 5 | 0.75 to 1.05 | 2.34 | 0.41 | 0.998 | Se 53% |
| 6 | 0.95 to 1.13 | 2.32 | 0.37 | 0.998 | Se 55% |
| 7 | 1.02 to 1.25 | 2.07 | 0.36 | 0.997 | Se 47% |
| 8 | 1.19 to 1.32 | 1.95 | 0.27 | 0.997 | Se 42% |
| 9 | 1.25 to 1.38 | 1.80 | 0.24 | 0.996 | S 42% |
| 10 | 1.33 to 1.46 | 1.83 | 0.27 | 0.996 | S 44% |
| 11 | 1.41 to 1.51 | 1.79 | 0.26 | 0.995 | S 46% |
| 12 | 1.46 to 1.61 | 1.81 | 0.26 | 0.995 | S 45% |
| 13 | 1.51 to 1.68 | 1.59 | 0.29 | 0.995 | S 44% |
| 14 | 1.61 to 1.79 | 1.49 | 0.25 | 0.994 | S 47% |
| 15 | 1.68 to 1.83 | 1.35 | 0.18 | 0.993 | S 47% |
| 16 | 1.78 to 1.92 | 1.27 | 0.15 | 0.993 | S 48% |
| 17 | 1.90 to 2.02 | 1.31 | 0.19 | 0.992 | S 51% |
| 18 | 1.97 to 2.11 | 1.33 | 0.20 | 0.991 | S 49% |
| 19 | 2.07 to 2.19 | 1.07 | 0.17 | 0.990 | Se 42% |
| 20 | 2.17 to 2.26 | 1.04 | 0.15 | 0.990 | S 43% |
| 21 | 2.24 to 2.32 | 1.04 | 0.12 | 0.989 | S 47% |
| 22 | 2.28 to 2.39 | 1.21 | 0.15 | 0.988 | S 55% |
| 23 | 2.35 to 2.45 | 1.11 | 0.13 | 0.988 | S 50% |
| 24 | 2.43 to 2.53 | 1.09 | 0.14 | 0.987 | S 50% |
| 25 | 2.48 to 2.61 | 0.97 | 0.18 | 0.986 | S 46% |
| 26 | 2.56 to 2.66 | 0.87 | 0.11 | 0.986 | S 49% |
| 27 | 2.66 to 2.74 | 0.83 | 0.12 | 0.985 | S 45% |
| 28 | 2.74 to 2.81 | 0.89 | 0.16 | 0.984 | S 41% |
| 29 | 2.78 to 2.85 | 0.87 | 0.14 | 0.983 | Se 49% |
| 30 | 2.84 to 2.97 | 0.83 | 0.15 | 0.982 | S 44% |
| 31 | 2.90 to 3.07 | 0.76 | 0.12 | 0.981 | S 43% |
| 32 | 3.00 to 3.14 | 0.70 | 0.11 | 0.980 | S 48% |
| 33 | 3.09 to 3.24 | 0.77 | 0.16 | 0.979 | S 55% |
| 34 | 3.15 to 3.31 | 0.83 | 0.09 | 0.978 | S 51% |
| 35 | 3.24 to 3.43 | 0.82 | 0.08 | 0.977 | S 53% |
| 36 | 3.38 to 3.47 | 0.79 | 0.09 | 0.975 | S 63% |
| 37 | 3.45 to 3.58 | 0.95 | 0.15 | 0.974 | S 59% |
| 38 | 3.54 to 3.66 | 0.85 | 0.15 | 0.973 | S 58% |
| 39 | 3.62 to 3.73 | 0.67 | 0.13 | 0.972 | S 47% |
| 40 | 3.69 to 3.84 | 0.76 | 0.13 | 0.970 | S 47% |
| 41 | 3.82 to 3.95 | 0.60 | 0.08 | 0.968 | S 53% |
| 42 | 3.97 to 4.16 | 0.46 | 0.19 | 0.965 | S 50% |
| 43 | 4.11 to 4.23 | 0.40 | 0.14 | 0.964 | S 44% |
| 44 | 4.32 to 4.42 | 0.40 | 0.12 | 0.960 | S 61% |
| 45 | 4.37 to 4.47 | 0.44 | 0.09 | 0.959 | S 63% |
| 46 | 4.45 to 4.55 | 0.54 | 0.04 | 0.958 | S 71% |
| 47 | 4.58 to 4.64 | 0.39 | 0.03 | 0.956 | S 69% |
| 48 | 4.65 to 4.72 | 0.53 | 0.07 | 0.955 | S 62% |
| 49 | 4.69 to 4.80 | 0.47 | 0.05 | 0.953 | S 61% |
| 50 | 4.79 to 4.89 | 0.53 | 0.05 | 0.951 | S 59% |
| 51 | 4.91 to 5.03 | 0.45 | 0.06 | 0.949 | S 80% |
| 52 | 5.14 to 5.27 | 0.45 | 0.12 | 0.944 | S 63% |
| 53 | 5.32 to 5.45 | 0.54 | 0.04 | 0.940 | S 69% |
| 54 | 5.41 to 5.63 | 0.65 | 0.06 | 0.938 | S 76% |
| 55 | 5.65 to 5.80 | 0.59 | 0.11 | 0.933 | S 90% |
| 56 | 5.75 to 5.89 | 0.73 | 0.13 | 0.931 | S 80% |
| 57 | 5.87 to 6.07 | 0.68 | 0.16 | 0.927 | S 71% |
| 58 | 6.06 to 6.16 | 0.64 | 0.19 | 0.924 | S 74% |
| 59 | 6.22 to 6.31 | 0.85 | 0.11 | 0.920 | S 85% |
| 60 | 6.37 to 6.43 | 0.25 | 0.03 | 0.917 | S 80% |
| 61 | 6.48 to 6.53 | 0.22 | 0.04 | 0.915 | S 87% |
| 62 | 6.60 to 6.78 | 0.52 | 0.15 | 0.910 | S 87% |
| 63 | 6.71 to 6.82 | 0.36 | 0.18 | 0.908 | S 87% |
| 64 | 6.86 to 6.96 | 0.29 | 0.06 | 0.904 | S 93% |
| 65 | 6.98 to 7.04 | 0.44 | 0.13 | 0.901 | S 90% |
| 66 | 7.07 to 7.13 | 0.53 | 0.22 | 0.899 | S 86% |
| 67 | 7.15 to 7.18 | 0.20 | 0.34 | 0.897 | Se 67% |
| 68 | 7.17 to 7.31 | 0.32 | 0.22 | 0.896 | S 61% |
| 69 | 7.33 to 7.40 | 0.33 | 0.05 | 0.892 | S 81% |
| 70 | 7.42 to 7.50 | 0.42 | 0.05 | 0.889 | S 79% |
| 71 | 7.50 to 7.53 | 0.03 | 0.06 | 0.888 | Se 76% |
| 72 | 7.53 to 7.57 | 0.15 | 0.08 | 0.887 | Se 56% |
| 73 | 7.57 to 7.62 | 0.16 | 0.05 | 0.886 | Se 53% |
| 74 | 7.76 to 7.83 | 0.42 | 0.07 | 0.880 | S 91% |
| 75 | 7.83 to 7.91 | 0.53 | 0.13 | 0.878 | S 85% |
| 76 | 7.96 to 8.07 | 0.45 | 0.04 | 0.874 | S 87% |
| 77 | 8.04 to 8.13 | 0.50 | 0.03 | 0.871 | S 90% |
| 78 | 8.18 to 8.27 | 0.41 | 0.07 | 0.867 | S 80% |
| 79 | 8.23 to 8.35 | 0.40 | 0.06 | 0.865 | S 81% |
| 80 | 8.33 to 8.37 | 0.06 | 0.03 | 0.864 | Se 86% |
| 81 | 8.37 to 8.52 | 0.63 | 0.06 | 0.861 | S 64% |
| 82 | 8.49 to 8.55 | 0.37 | 0.16 | 0.858 | Se 45% |
| 83 | 8.55 to 8.62 | 0.44 | 0.18 | 0.857 | S 47% |
| 84 | 8.63 to 8.67 | 0.34 | 0.04 | 0.855 | S 77% |
| 85 | 8.70 to 8.74 | 0.34 | 0.05 | 0.853 | S 85% |
| 86 | 8.77 to 8.83 | 0.42 | 0.04 | 0.850 | S 85% |
| 87 | 8.85 to 8.90 | 0.29 | 0.05 | 0.848 | S 85% |
| 88 | 8.92 to 8.99 | 0.14 | 0.04 | 0.846 | S 82% |
| 89 | 9.10 to 9.13 | 0.35 | 0.01 | 0.840 | S 80% |
| 90 | 9.27 to 9.38 | 0.37 | 0.02 | 0.833 | S 81% |
| 91 | 9.32 to 9.47 | 0.36 | 0.02 | 0.831 | S 84% |
| 92 | 9.61 to 9.70 | 0.31 | 0.03 | 0.823 | S 82% |
| 93 | 10.58 to 10.61 | −0.04 | 0.01 | 0.792 | S 78% |
| 94 | 10.86 to 11.02 | 0.82 | 0.01 | 0.779 | S 94% |
| 95 | 11.14 to 11.15 | 0.01 | 0.00 | 0.772 | S 70% |
| 96 | 11.40 to 11.41 | 0.18 | 0.00 | 0.763 | S 77% |
| 97 | 11.61 to 11.62 | 0.01 | 0.00 | 0.756 | S 78% |
| 98 | 12.06 to 12.07 | 0.06 | 0.00 | 0.740 | S 100% |
| 99 | 13.23 to 13.26 | −0.01 | 0.00 | 0.697 | S 100% |
| 100 | 13.47 to 13.49 | −0.02 | 0.00 | 0.688 | S 77% |
| 101 | 13.67 to 13.68 | −0.01 | 0.00 | 0.681 | S 100% |
| 102 | 14.05 to 14.05 | 0.07 | 0.00 | 0.667 | S 99% |
| 103 | 14.41 to 14.41 | 0.05 | 0.00 | 0.654 | S 100% |
| 104 | 14.59 to 14.60 | 0.02 | 0.00 | 0.647 | S 100% |
| 105 | 14.69 to 14.72 | 0.27 | 0.00 | 0.643 | S 100% |
| 106 | 14.95 to 14.98 | 0.02 | 0.00 | 0.633 | S 100% |
| 107 | 15.23 to 15.24 | 0.02 | 0.00 | 0.624 | S 100% |
| 108 | 15.32 to 15.33 | 0.05 | 0.00 | 0.620 | S 100% |
| 109 | 15.42 to 15.44 | 0.06 | 0.00 | 0.616 | S 100% |
| 110 | 15.65 to 15.67 | 0.09 | 0.00 | 0.608 | S 100% |
| 111 | 15.93 to 15.94 | 0.02 | 0.00 | 0.598 | S 100% |

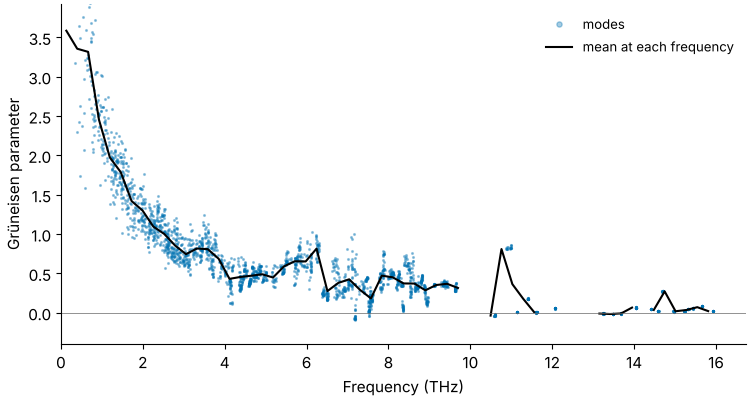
The volume Grüneisen parameters of 2,500 modes of S3 picked at random from the mesh, of which 19 lie outside the plot. A positive one softens as the crystal swells. Modes with a negative one hold 3.9% of the heat capacity at 300 K.

#### Expansion to first order

Warming at a fixed cell builds up a thermal pressure, positive in compression, whose slope with temperature is Σ c·γᵢ/V over the modes, where c is a mode's heat capacity. Letting the cell yield turns that into α = S·Σ c·γ/V. At 300 K, Cv = 2.6849 k per atom and V = 24.983 Å³ per atom, so Cv/V = 1.4838 MPa/K.

| Direction | γ, weighted by heat capacity | Thermal pressure's slope (MPa/K) | α (10⁻⁶/K) |
| --- | --- | --- | --- |
| xx | 0.814 | 1.208 | 26.34 |
| yy | 0.723 | 1.073 | 17.61 |
| zz | 0.788 | 1.170 | 27.14 |
| yz | 0.104 | 0.154 | 31.19 |
| xz | 0.023 | 0.034 | 19.08 |
| xy | 0.041 | 0.061 | 13.96 |

The first three add up to a volume coefficient of 71.1×10⁻⁶/K, and the shears are engineering strains. The tensor's principal values are 6.1, 19.2, 45.8×10⁻⁶/K. Zero-point motion alone swells the static cell by 0.58% in volume. The heat capacity at constant pressure adds T·V·α·C·α, which is 0.0482 k per atom at 300 K.

| T (K) | γ = αBV/Cv | α along a (10⁻⁶/K) | along b | along c | α volume | Volume over the static one (%) | Cp (J/(K mol of atoms)) |
| --- | --- | --- | --- | --- | --- | --- | --- |
| 30 | 1.822 | 11.56 | 8.73 | 15.39 | 30.00 | 0.621 | 4.065 |
| 40 | 1.597 | 14.79 | 10.61 | 18.87 | 37.30 | 0.655 | 5.771 |
| 50 | 1.441 | 17.09 | 12.12 | 21.54 | 42.85 | 0.695 | 7.352 |
| 75 | 1.195 | 20.57 | 15.03 | 25.99 | 52.35 | 0.815 | 10.849 |
| 100 | 1.056 | 22.51 | 17.09 | 28.57 | 58.35 | 0.954 | 13.712 |
| 125 | 0.969 | 23.73 | 18.53 | 30.16 | 62.31 | 1.105 | 15.976 |
| 150 | 0.912 | 24.54 | 19.53 | 31.18 | 65.02 | 1.265 | 17.740 |
| 200 | 0.844 | 25.51 | 20.75 | 32.34 | 68.28 | 1.599 | 20.190 |
| 250 | 0.807 | 26.03 | 21.42 | 32.94 | 70.05 | 1.945 | 21.720 |
| 300 | 0.785 | 26.35 | 21.81 | 33.28 | 71.10 | 2.298 | 22.724 |
| 350 | 0.771 | 26.54 | 22.06 | 33.50 | 71.77 | 2.655 | 23.417 |
| 400 | 0.761 | 26.68 | 22.22 | 33.64 | 72.21 | 3.015 | 23.919 |
| 450 | 0.755 | 26.77 | 22.34 | 33.74 | 72.53 | 3.377 | 24.300 |
| 500 | 0.750 | 26.84 | 22.42 | 33.81 | 72.76 | 3.741 | 24.600 |
| 600 | 0.744 | 26.93 | 22.53 | 33.91 | 73.06 | 4.470 | 25.050 |

Under 30 K the mesh is too coarse for the few modes that count. By 700 K the strain from warming has passed 1.7% in the mean or 3% in one direction, and a theory of first order gives no value.

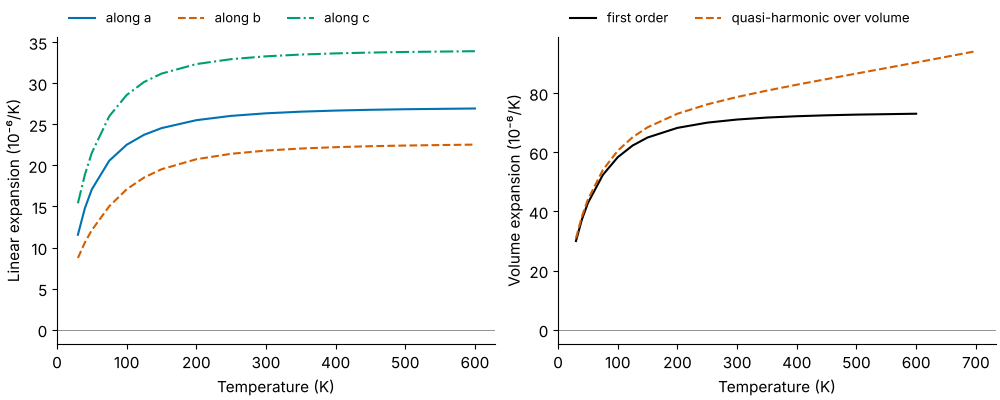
The coefficients of thermal expansion of S3, along the conventional cell's axes to first order (left) and of its volume (right). The first-order curves end before the strain from warming passes 1.7% in the mean or 3% in one direction. The quasi-harmonic curve ends where its least free energy leaves the volumes in the fit, or at 1,000 K.

#### The quasi-harmonic approximation over volume

At each of these volumes the cell's shape and the atoms were relaxed in the static potential, and the phonons were calculated again. Energies are in meV per atom, the static one being measured from the static minimum.

| Change (%) | Volume (Å³/atom) | Static energy | Static pressure (GPa) | Lowest mode (THz) | Mean (THz) | Phonons' free energy at 0 K | 300 K | 600 K | 900 K | In the fit |
| --- | --- | --- | --- | --- | --- | --- | --- | --- | --- | --- |
| −3.5 | 24.108 | 1.74 | 0.668 | 0.16 | 6.435 | 39.92 | −13.15 | −140.87 | −307.65 | yes |
| −2.0 | 24.483 | 0.54 | 0.359 | 0.16 | 6.395 | 39.67 | −14.06 | −142.63 | −310.27 | yes |
| −1.0 | 24.733 | 0.13 | 0.171 | 0.15 | 6.370 | 39.52 | −14.65 | −143.76 | −311.96 | yes |
| 0.0 | 24.983 | 0.00 | 0.000 | 0.15 | 6.345 | 39.36 | −15.26 | −144.95 | −313.73 | yes |
| 1.0 | 25.233 | 0.12 | −0.157 | 0.14 | 6.322 | 39.22 | −15.83 | −146.07 | −315.40 | yes |
| 2.0 | 25.482 | 0.48 | −0.300 | 0.13 | 6.300 | 39.08 | −16.40 | −147.17 | −317.04 | yes |
| 3.5 | 25.857 | 1.41 | −0.490 | 0.12 | 6.270 | 38.89 | −17.23 | −148.79 | −319.46 | yes |
| 5.0 | 26.232 | 2.75 | −0.653 | 0.11 | 6.241 | 38.72 | −18.04 | −150.39 | −321.85 | yes |
| 7.0 | 26.732 | 5.08 | −0.827 | 0.07 | 6.209 | 38.51 | −19.04 | −152.33 | −324.75 | yes |
| 9.5 | 27.356 | 8.61 | −0.974 | 0.01i | 6.178 | 38.33 | −19.99 | −154.19 | −327.52 | no |

Modes that are imaginary or under 0.1 THz are left out of the sums, and take their entropy with them. So the fit uses the longest run of volumes round the static one in which a real lowest mode keeps a third of its frequency, the share that is left out changes by under 0.05%, the cell relaxed, and the results lie on smooth curves.

The static energy is fitted by a third-order Birch–Murnaghan curve, which gives the calculated pressures within 0.01 GPa, and the phonons' free energy by a parabola, which misses it at 300 K by at most 0.021 meV per atom. Their sum F is least at the equilibrium volume. There B = V·∂²F/∂V², α = (∂s/∂V)/B with s the entropy, and Cp = Cv + T·V·B·α².

| T (K) | Volume (Å³/atom) | B (GPa) | α volume (10⁻⁶/K) | The same to first order | Cp (J/(K mol of atoms)) |
| --- | --- | --- | --- | --- | --- |
| 0 | 25.1249 | 16.1 | 0.0 | 0.0 | 0.000 |
| 50 | 25.1550 | 15.9 | 44.1 | 42.8 | 7.390 |
| 75 | 25.1858 | 15.7 | 54.0 | 52.4 | 10.888 |
| 100 | 25.2219 | 15.6 | 60.6 | 58.3 | 13.750 |
| 125 | 25.2619 | 15.4 | 65.1 | 62.3 | 16.012 |
| 150 | 25.3039 | 15.2 | 68.5 | 65.0 | 17.774 |
| 200 | 25.3937 | 14.8 | 73.1 | 68.3 | 20.220 |
| 250 | 25.4888 | 14.5 | 76.2 | 70.0 | 21.749 |
| 300 | 25.5878 | 14.1 | 78.7 | 71.1 | 22.754 |
| 350 | 25.6902 | 13.7 | 80.9 | 71.8 | 23.451 |
| 400 | 25.7957 | 13.4 | 82.9 | 72.2 | 23.961 |
| 450 | 25.9039 | 13.0 | 84.8 | 72.5 | 24.351 |
| 500 | 26.0154 | 12.6 | 86.6 | 72.8 | 24.663 |
| 600 | 26.2469 | 11.9 | 90.4 | 73.1 | 25.146 |
| 700 | 26.4902 | 11.2 | 94.2 | none | 25.522 |

By 800 K the least free energy has left the volumes in the fit, and no value is given.

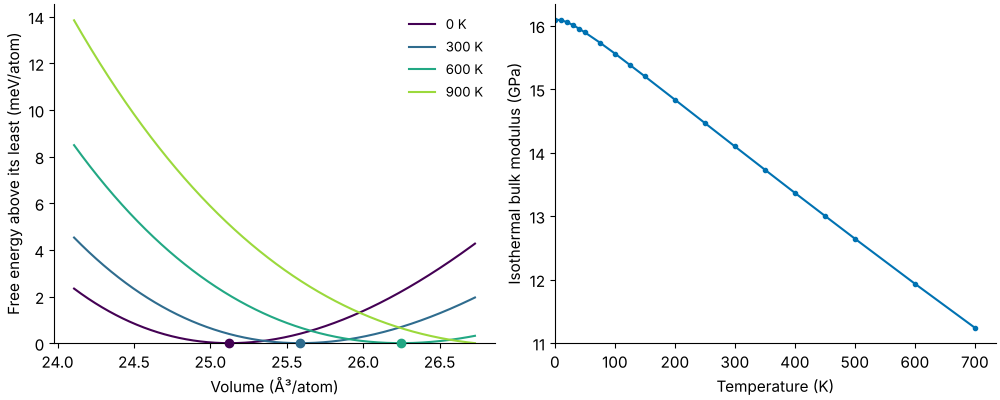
The fitted quasi-harmonic free energy of S3 against volume, each curve measured from its own lowest value, with a dot on each minimum that lies inside the range (left). The bulk modulus is the curvature at the minimum (right).

#### Error bars

The first-order calculation was repeated with a supercell of 703 atoms, a mesh of 6×6×4 and strains of ±1.0%. Its lowest mode is 0.20 THz. At 300 K the two runs give the following.

| Run | α along a (10⁻⁶/K) | along b | along c | α volume | γ = αBV/Cv | Static B (GPa) | Cp (J/(K mol of atoms)) | Entropy (J/(K mol of atoms)) |
| --- | --- | --- | --- | --- | --- | --- | --- | --- |
| Main | 26.35 | 21.81 | 33.28 | 71.10 | 0.78 | 16.38 | 22.72 | 32.76 |
| Repeated | 25.82 | 22.14 | 34.26 | 71.95 | 0.80 | 16.41 | 22.73 | 32.76 |

The fit over volume was repeated without an outer volume.

| Fit | B (GPa) | α volume (10⁻⁶/K) |
| --- | --- | --- |
| All volumes | 14.10 | 78.72 |
| Without the smallest | 14.19 | 78.35 |
| Without the largest | 14.02 | 79.91 |

| Value | Source | Arithmetic | Change |
| --- | --- | --- | --- |
| Volume expansion, first order (10⁻⁶/K) | supercell, mesh and strain | 71.95 − 71.10 | 0.85 |
| Volume expansion, first order (10⁻⁶/K) | the two theories | 78.72 − 71.10 | 7.62 |
| Volume expansion, quasi-harmonic over volume (10⁻⁶/K) | the two theories | 71.10 − 78.72 | −7.62 |
| Volume expansion, quasi-harmonic over volume (10⁻⁶/K) | the fit's range | 79.91 − 78.72 | 1.19 |
| Grüneisen parameter, αBV/Cv | supercell, mesh and strain | 0.80 − 0.78 | 0.02 |
| Grüneisen parameter, αBV/Cv | the two theories | 7.62 × 0.0110, which is BV/Cv in 10⁶ K | 0.08 |
| Cp (J/(K mol of atoms)) | supercell, mesh and strain | 22.73 − 22.72 | 0.01 |
| Cp (J/(K mol of atoms)) | the expansion's bar | 2 × 7.67/71.10 × 0.40, which is Cp − Cv | 0.09 |
| Vibrational entropy (J/(K mol of atoms)) | supercell, mesh and strain | 32.76 − 32.76 | 0.00 |
| Static bulk modulus (GPa) | supercell, mesh and strain | 16.41 − 16.38 | 0.03 |
| Bulk modulus, quasi-harmonic over volume (GPa) | the fit's range | 14.19 − 14.10 | 0.09 |

A value's bar is the root of the sum of the squares of its changes, and at least one in the last place that is printed.

### The polymorph's values

| At 300 K | Value | Error bar | The bar covers |
| --- | --- | --- | --- |
| Volume expansion, first order (10⁻⁶/K) | 71.1 | ±7.7 | supercell, mesh and strain; the two theories |
| Volume expansion, quasi-harmonic over volume (10⁻⁶/K) | 78.7 | ±7.7 | the two theories; the fit's range |
| Grüneisen parameter, αBV/Cv | 0.78 | ±0.08 | supercell, mesh and strain; the two theories |
| Cp (J/(K mol of atoms)) | 22.72 | ±0.09 | supercell, mesh and strain; the expansion's bar |
| Vibrational entropy (J/(K mol of atoms)) | 32.76 | ±0.01 | supercell, mesh and strain |
| Static bulk modulus (GPa) | 16.4 | ±0.1 | supercell, mesh and strain |
| Bulk modulus, quasi-harmonic over volume (GPa) | 14.1 | ±0.1 | the fit's range |
| Cp (J/(g K)) | 0.417 | ±0.002 | supercell, mesh and strain; the expansion's bar |
| Debye temperature of the hot limit, from the mean square frequency (K) | 471 | not calculated | nothing |

The linear expansion of S3 at 300 K, to first order and in 10⁻⁶/K, is:

| Run | Along a | Along b | Along c | Least principal value | Middle | Greatest |
| --- | --- | --- | --- | --- | --- | --- |
| Main | 26.3 | 21.8 | 33.3 | 6.1 | 19.2 | 45.8 |
| Repeated with other settings | 25.8 | 22.1 | 34.3 | 6.6 | 19.3 | 46.0 |

As a test, six supercells were drawn from the harmonic phonons' own distribution of displacements, with zero-point motion. This is the rms force that the harmonic constants miss in them, as a share of the whole, at the first of 100, 300 and 600 K where it passes 40%. The test's supercell is smaller than the phonons', and has harmonic constants of its own. A large share need not shift an element's mean frequency much.

| T (K) | All atoms of S3 | S | Ca | Se | Hf |
| --- | --- | --- | --- | --- | --- |
| 600 | 38% | 36% | 38% | 46% | 32% |

No bar covers anharmonicity beyond the quasi-harmonic level or the functional's error. For Se in S3 46% of the rms force isn't harmonic at 600 K, so that element's motion is rough from there. No separate long-range electric term is added to the phonons, so the splitting of longitudinal from transverse optical modes is missing at Γ and rough near it. Values above room temperature assume that the phase survives.

## Inelastic neutron scattering of polymorph S3

The phonons here are calculated in the learned interatomic potential that was used for the structure search.

A neutron that creates a phonon loses that phonon's energy, so the scattering at each momentum transfer Q maps the spectrum. For one mode of angular frequency ω and eigenvector e, the strength is |Σ b·exp(−Q·U·Q/2)·(Q·e)/√m|²·(n + 1)·ħ/(2ω). Σ runs over the primitive cell's N atoms, b is the natural element's coherent scattering length in pymatgen's table, U the atom's mean square displacement, m its mass and n the mode's occupation. The dynamical matrix is taken at Q with the atoms' positions in its phases, so e already holds the phase factor through which the atoms interfere. S(Q, E) is the sum of the strengths in an energy bin, averaged over the directions of Q, and divided by N and by the bin's width. Modes under 0.1 THz are left out.

### Polymorph S3

The phonons are the learned potential's, from a supercell of 1813 atoms. In each of 40 shells of Q, 0.25 1/Å thick, 100 vectors were drawn at random. The table gives S(Q, E) in thousandths of fm² per meV and atom, averaged over ranges of Q in 1/Å. Empty rows are skipped. Below the optical modes the scattering comes from few of the vectors, and is the least sure. Warming fills the low modes, but its thermal factor also weakens every one-phonon line, so the warm spectrum can lie under the cold one at high energies.

| Energy (meV) | 20 K, Q 0 to 2 | 20 K, Q 2 to 4 | 20 K, Q 4 to 6 | 20 K, Q 6 to 8 | 20 K, Q 8 to 10 | 300 K, Q 2 to 10 |
| --- | --- | --- | --- | --- | --- | --- |
| 0.0 to 1.7 | 1.6 | 21.1 | 51.0 | 70.2 | 141.8 | 270.2 |
| 1.7 to 3.4 | 8.1 | 99.7 | 202.4 | 354.5 | 551.4 | 673.9 |
| 3.4 to 5.1 | 6.3 | 67.6 | 153.1 | 275.6 | 398.1 | 378.3 |
| 5.1 to 6.9 | 5.0 | 50.5 | 121.3 | 207.4 | 327.1 | 245.7 |
| 6.9 to 8.6 | 3.1 | 30.1 | 71.6 | 132.7 | 190.6 | 126.7 |
| 8.6 to 10.3 | 2.9 | 27.5 | 68.6 | 124.8 | 185.3 | 107.9 |
| 10.3 to 12.0 | 2.7 | 25.7 | 64.8 | 115.2 | 167.2 | 88.8 |
| 12.0 to 13.7 | 1.8 | 17.8 | 41.7 | 75.3 | 114.2 | 52.5 |
| 13.7 to 15.4 | 1.4 | 13.4 | 33.1 | 61.3 | 88.4 | 41.5 |
| 15.4 to 17.1 | 0.9 | 8.6 | 21.3 | 40.2 | 55.3 | 23.3 |
| 17.1 to 18.9 | 0.9 | 8.7 | 21.4 | 39.8 | 57.8 | 20.2 |
| 18.9 to 20.6 | 1.1 | 9.0 | 21.8 | 42.3 | 60.2 | 24.1 |
| 20.6 to 22.3 | 0.3 | 2.7 | 6.4 | 11.5 | 18.4 | 7.0 |
| 22.3 to 24.0 | 0.6 | 4.3 | 10.3 | 19.3 | 28.8 | 10.0 |
| 24.0 to 25.7 | 0.5 | 3.6 | 9.0 | 16.1 | 24.2 | 9.1 |
| 25.7 to 27.4 | 0.5 | 3.7 | 9.2 | 16.7 | 24.4 | 8.1 |
| 27.4 to 29.1 | 0.6 | 3.7 | 9.2 | 17.2 | 25.3 | 8.9 |
| 29.1 to 30.9 | 1.2 | 5.4 | 15.0 | 26.4 | 38.4 | 10.2 |
| 30.9 to 32.6 | 1.6 | 7.2 | 20.6 | 36.8 | 52.6 | 12.5 |
| 32.6 to 34.3 | 0.6 | 3.1 | 8.2 | 14.4 | 21.4 | 7.4 |
| 34.3 to 36.0 | 1.6 | 7.0 | 19.2 | 35.7 | 49.7 | 12.9 |
| 36.0 to 37.7 | 0.7 | 3.4 | 9.3 | 16.9 | 23.6 | 7.3 |
| 37.7 to 39.4 | 0.4 | 1.7 | 4.7 | 9.2 | 13.0 | 4.1 |
| 39.4 to 41.1 | 0.1 | 0.8 | 1.7 | 3.5 | 4.9 | 1.4 |
| 42.8 to 44.6 | 0.2 | 0.7 | 2.3 | 4.0 | 5.3 | 1.3 |
| 44.6 to 46.3 | 0.3 | 1.3 | 3.7 | 7.0 | 9.7 | 2.6 |
| 46.3 to 48.0 | 0.2 | 0.7 | 2.3 | 3.8 | 5.0 | 1.3 |
| 48.0 to 49.7 | 0.2 | 0.6 | 2.1 | 3.3 | 4.7 | 1.0 |
| 49.7 to 51.4 | 0.1 | 0.4 | 1.4 | 2.2 | 3.0 | 0.5 |
| 53.1 to 54.8 | 0.1 | 0.4 | 1.2 | 2.0 | 2.9 | 0.7 |
| 54.8 to 56.6 | 0.2 | 0.7 | 2.3 | 3.5 | 5.1 | 1.0 |
| 56.6 to 58.3 | 0.2 | 0.7 | 2.1 | 3.2 | 4.7 | 1.2 |
| 58.3 to 60.0 | 0.1 | 0.4 | 1.2 | 1.8 | 2.7 | 0.7 |
| 60.0 to 61.7 | 0.2 | 0.7 | 2.3 | 3.5 | 6.0 | 1.5 |
| 61.7 to 63.4 | 0.3 | 1.1 | 3.3 | 4.7 | 7.6 | 1.5 |
| 63.4 to 65.1 | 0.2 | 0.7 | 2.3 | 3.1 | 5.0 | 1.2 |
| 65.1 to 66.8 | 0.1 | 0.3 | 1.1 | 1.6 | 2.5 | 0.5 |

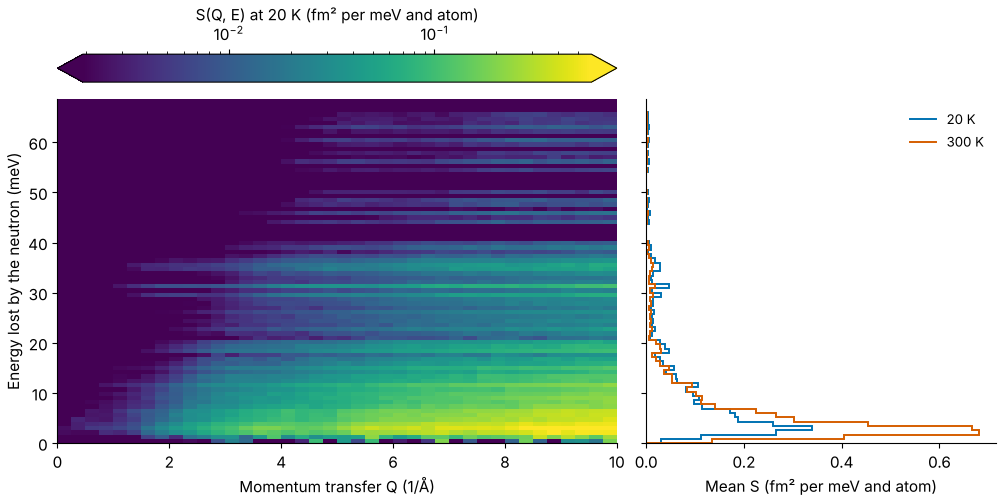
The coherent one-phonon scattering by a powder of S3 at 20 K (left, on a logarithmic scale), and its mean over Q from 2 to 10 1/Å at two temperatures (right). The speckle comes from sampling 100 vectors in each shell of Q.

These are the peaks of the mean spectrum at 20 K. A peak is a bin, 0.86 meV wide, that stands over three combined standard errors above the dip between it and any higher one. The search starts after the first bin that lies wholly above 0.1 THz, and at most the ten highest are listed.

| Energy (meV) | THz | S (fm² per meV and atom) | Standard error of S over ten batches of directions |
| --- | --- | --- | --- |
| 3.0 | 0.73 | 0.3383 | ±0.0085 |
| 9.0 | 2.18 | 0.1073 | ±0.0021 |
| 11.6 | 2.80 | 0.1054 | ±0.0009 |
| 15.0 | 3.63 | 0.0570 | ±0.0007 |
| 18.4 | 4.46 | 0.0468 | ±0.0006 |
| 22.7 | 5.49 | 0.0190 | ±0.0004 |
| 26.1 | 6.32 | 0.0167 | ±0.0004 |
| 29.6 | 7.15 | 0.0312 | ±0.0004 |
| 31.3 | 7.56 | 0.0475 | ±0.0006 |
| 35.6 | 8.60 | 0.0285 | ±0.0004 |

### Limits

As a test, six supercells were drawn from the harmonic phonons' own distribution of displacements, with zero-point motion. This is the rms force that the harmonic constants miss in them, as a share of the whole, at the first of 100, 300 and 600 K where it passes 40%. The test's supercell is smaller than the phonons', and has harmonic constants of its own. A large share need not shift an element's mean frequency much.

| T (K) | All atoms of S3 | S | Ca | Se | Hf |
| --- | --- | --- | --- | --- | --- |
| 600 | 38% | 36% | 38% | 46% | 32% |

The bars cover the sampling alone. Incoherent scattering, absorption, scattering by several phonons and the modes' widths are left out, as is which Q and E an instrument can reach. For Se in S3 46% of the rms force isn't harmonic at 600 K, so that element's motion is rough from there. No separate long-range electric term is added to the phonons, so the splitting of longitudinal from transverse optical modes is missing at Γ and rough near it.

## Powder patterns and thermal motion of polymorph S3

DFT here is VASP in r²SCAN+rVV10.

The phonons here are calculated in the learned interatomic potential that was used for the structure search.

A powder pattern is how a laboratory would recognise the phase. The lines' places follow from the cell by Bragg's law, λ = 2d sin θ, and their strengths from the structure factor F = Σ f·exp(−2π² g·U·g)·exp(2πi g·r), summed over the atoms. Here g is the reciprocal vector of length 1/d, r an atom's place, U its tensor of mean square displacements, and f its scattering strength. For X-rays f starts at the atomic number and falls with sin θ/λ, and for neutrons it's a fixed length, which doesn't grow with the atomic number. Both come from standard tables for neutral, natural atoms. The wavelength is set to λ = 1.5406 Å (copper Kα₁) throughout.

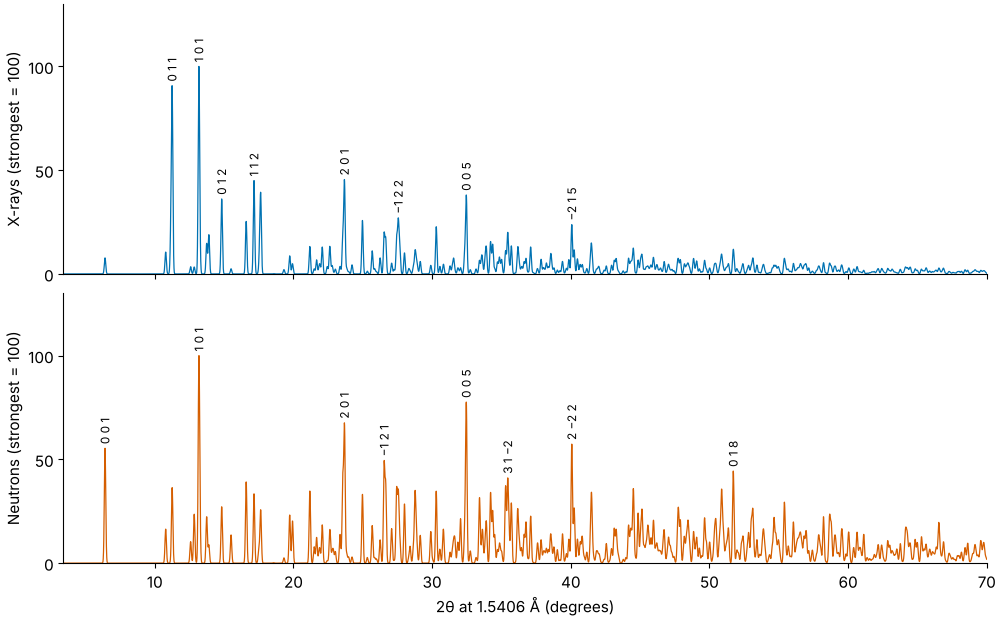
The calculated powder pattern of S3, for X-rays (top) and neutrons (bottom). Lines are given a full width of 0.12°, and some strong peaks are labelled, in the conventional cell of S3, by the reflection that adds the most at their top.

### Polymorph S3

DFT's static cell, in P1, has a = 8.166, b = 8.670 and c = 13.987 Å, with α = 78.0°, β = 89.9° and γ = 74.6°. The thermal strain comes from the learned potential's phonons in twelve strained cells. To first order it is the elastic compliance times Σ E·γ/V, where E is a mode's energy with its zero-point part, γ its Grüneisen tensor and V the volume. At 300 K that gives 0.84%, 0.71% and 1.05% along a, b and c. The cell then has a = 8.235, b = 8.732 and c = 14.134 Å, with α = 77.4°, β = 89.5° and γ = 74.4°, which is 2.3% larger in volume. The fractional coordinates are left as DFT's.

#### Thermal motion

An atom of mass m has U = Σ E·e·e*/(m·ω²), averaged over the mesh's wave vectors and summed over the branches, where E is a mode's energy with its zero-point part and e the atom's part of its eigenvector. These come from the learned potential's harmonic phonons, on a mesh of 10×8×6. A finite mesh misses a little of the longest waves' motion. At 300 K the distinct sites have the following, in Å², with B = 8π²U for the mean.

| Element and Wyckoff letter | x | y | z | Least U | Middle | Greatest | Mean U | B |
| --- | --- | --- | --- | --- | --- | --- | --- | --- |
| S a | 0.6818 | 0.0217 | 0.1404 | 0.0171 | 0.0219 | 0.0468 | 0.0286 | 2.26 |
| S a | 0.7210 | 0.4635 | 0.8640 | 0.0142 | 0.0290 | 0.0520 | 0.0317 | 2.51 |
| S a | 0.2874 | 0.6782 | 0.6772 | 0.0148 | 0.0215 | 0.0293 | 0.0219 | 1.73 |
| S a | 0.6924 | 0.3422 | 0.2911 | 0.0139 | 0.0284 | 0.0354 | 0.0259 | 2.05 |
| S a | 0.0295 | 0.5865 | 0.4393 | 0.0128 | 0.0164 | 0.0206 | 0.0166 | 1.31 |
| S a | 0.8577 | 0.7274 | 0.3215 | 0.0136 | 0.0169 | 0.0202 | 0.0169 | 1.34 |
| S a | 0.5401 | 0.9936 | 0.3785 | 0.0142 | 0.0177 | 0.0243 | 0.0187 | 1.48 |
| S a | 0.6535 | 0.8184 | 0.6648 | 0.0152 | 0.0221 | 0.0244 | 0.0206 | 1.63 |
| S a | 0.9541 | 0.3053 | 0.2814 | 0.0139 | 0.0186 | 0.0403 | 0.0242 | 1.91 |
| S a | 0.6584 | 0.0714 | 0.8631 | 0.0164 | 0.0408 | 0.0513 | 0.0362 | 2.86 |
| S a | 0.1575 | 0.9617 | 0.2696 | 0.0160 | 0.0173 | 0.0230 | 0.0188 | 1.48 |
| S a | 0.8600 | 0.1027 | 0.7891 | 0.0150 | 0.0351 | 0.0486 | 0.0329 | 2.60 |
| S a | 0.3191 | 0.4687 | 0.6251 | 0.0166 | 0.0178 | 0.0297 | 0.0214 | 1.69 |
| S a | 0.1859 | 0.3049 | 0.7109 | 0.0168 | 0.0270 | 0.0400 | 0.0279 | 2.20 |
| S a | 0.5888 | 0.5758 | 0.4999 | 0.0120 | 0.0138 | 0.0150 | 0.0136 | 1.08 |
| S a | 0.9216 | 0.9858 | 0.4773 | 0.0109 | 0.0153 | 0.0163 | 0.0142 | 1.12 |
| S a | 0.1915 | 0.1930 | 0.9791 | 0.0173 | 0.0308 | 0.0531 | 0.0337 | 2.66 |
| S a | 0.3184 | 0.0996 | 0.6710 | 0.0187 | 0.0316 | 0.0515 | 0.0340 | 2.68 |
| S a | 0.2454 | 0.1270 | 0.5201 | 0.0169 | 0.0195 | 0.0421 | 0.0262 | 2.07 |
| S a | 0.8767 | 0.6311 | 0.6701 | 0.0131 | 0.0187 | 0.0273 | 0.0197 | 1.56 |
| S a | 0.2653 | 0.7167 | 0.2636 | 0.0177 | 0.0234 | 0.0285 | 0.0232 | 1.83 |
| S a | 0.8231 | 0.1811 | 0.0934 | 0.0141 | 0.0252 | 0.0290 | 0.0228 | 1.80 |
| S a | 0.7488 | 0.2442 | 0.6550 | 0.0164 | 0.0178 | 0.0379 | 0.0241 | 1.90 |
| S a | 0.4315 | 0.1991 | 0.4364 | 0.0158 | 0.0237 | 0.0405 | 0.0267 | 2.11 |
| Ca a | 0.2604 | 0.7970 | 0.4584 | 0.0134 | 0.0198 | 0.0249 | 0.0194 | 1.53 |
| Ca a | 0.8658 | 0.3203 | 0.4689 | 0.0124 | 0.0177 | 0.0280 | 0.0194 | 1.53 |
| Se a | 0.0496 | 0.5373 | 0.0776 | 0.0274 | 0.0386 | 0.0448 | 0.0369 | 2.91 |
| Se a | 0.5024 | 0.6262 | 0.0466 | 0.0200 | 0.0405 | 0.0573 | 0.0393 | 3.10 |
| Se a | 0.4782 | 0.7652 | 0.1715 | 0.0191 | 0.0245 | 0.0434 | 0.0290 | 2.29 |
| Se a | 0.2719 | 0.2867 | 0.0993 | 0.0227 | 0.0322 | 0.0381 | 0.0310 | 2.45 |
| Se a | 0.0883 | 0.6488 | 0.9174 | 0.0250 | 0.0338 | 0.0721 | 0.0436 | 3.45 |
| Se a | 0.2990 | 0.7966 | 0.9232 | 0.0277 | 0.0341 | 0.0543 | 0.0387 | 3.05 |
| Se a | 0.5171 | 0.3479 | 0.8659 | 0.0146 | 0.0274 | 0.0441 | 0.0287 | 2.27 |
| Se a | 0.0457 | 0.0125 | 0.0275 | 0.0168 | 0.0247 | 0.0316 | 0.0244 | 1.92 |
| Hf a | 0.8388 | 0.0498 | 0.2881 | 0.0112 | 0.0152 | 0.0164 | 0.0143 | 1.13 |
| Hf a | 0.6036 | 0.5259 | 0.6915 | 0.0119 | 0.0131 | 0.0189 | 0.0147 | 1.16 |
| Hf a | 0.7728 | 0.7697 | 0.4957 | 0.0112 | 0.0129 | 0.0171 | 0.0138 | 1.09 |

| T (K) | Mean U of S | Mean U of Ca | Mean U of Se | Mean U of Hf |
| --- | --- | --- | --- | --- |
| 0 | 0.0036 | 0.0033 | 0.0030 | 0.0013 |
| 100 | 0.0090 | 0.0073 | 0.0117 | 0.0049 |
| 200 | 0.0164 | 0.0132 | 0.0228 | 0.0095 |
| 300 | 0.0242 | 0.0194 | 0.0340 | 0.0142 |
| 400 | 0.0320 | 0.0256 | 0.0452 | 0.0189 |
| 600 | 0.0478 | 0.0383 | 0.0676 | 0.0284 |
| 900 | 0.0715 | 0.0573 | 0.1014 | 0.0425 |

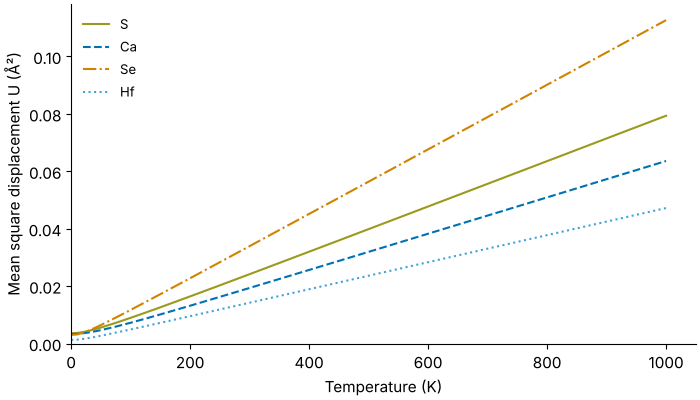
The harmonic mean square displacement along one direction in S3, averaged over directions and over each element's atoms. What remains at 0 K is zero-point motion.

#### The strongest X-ray line, worked through

For 1 0 1, d = 6.7140 Å, so 2θ = 13.18° and sin θ/λ = 0.0745 per Å. Each element's sum is over its atoms in the calculated cell of 37, and holds their phases and thermal factors.

| Element | f (electrons) | Sum, real part | Imaginary part |
| --- | --- | --- | --- |
| S | 14.91 | 1.178 | −0.860 |
| Ca | 18.24 | −0.695 | −0.123 |
| Se | 32.49 | −0.209 | 2.423 |
| Hf | 69.44 | 0.301 | 2.652 |

Adding f times each sum gives |F| = 248.6 electrons. The line's strength is |F|² times the number of equivalent reflections, 2, times the Lorentz and polarisation factor (1 + cos²2θ)/(sin²θ·cos θ) = 149.0. Neutrons have the same form without the factor 1 + cos²2θ.

#### Lines

From 2θ = 3.1° to 70°, 611 distinct reflections reach 1% of the strongest for X-rays or for neutrons. These are the 150 strongest. Reflections that overlap are listed apart.

| h k l | d (Å) | 2θ (°) | Equivalents | X-ray F (electrons) | X-ray strength (strongest = 100) | Neutron F (fm) | Neutron strength (strongest = 100) |
| --- | --- | --- | --- | --- | --- | --- | --- |
| 0 0 1 | 13.7763 | 6.41 | 2 | 34.6 | 8.3 | 14.3 | 63.4 |
| 0 1 0 | 8.1963 | 10.79 | 2 | 68.2 | 11.3 | 13.0 | 18.8 |
| 1 0 0 | 7.9195 | 11.16 | 2 | 98.1 | 21.8 | 1.9 | 0.4 |
| 0 1 1 | 7.8578 | 11.25 | 2 | 203.0 | 91.8 | 20.3 | 41.6 |
| 1 0 −1 | 7.0286 | 12.58 | 2 | 45.9 | 3.7 | 12.1 | 11.8 |
| 0 0 2 | 6.8881 | 12.84 | 2 | 45.9 | 3.6 | 18.6 | 27.0 |
| 1 0 1 | 6.7140 | 13.18 | 2 | 248.6 | 100.0 | 36.7 | 100.0 |
| 1 1 0 | 6.6835 | 13.24 | 2 | 92.3 | 13.7 | 19.1 | 26.7 |
| 0 1 −1 | 6.4398 | 13.74 | 2 | 102.5 | 15.6 | 19.3 | 25.5 |
| 1 1 1 | 6.3671 | 13.90 | 2 | 117.8 | 20.2 | 12.2 | 10.0 |
| 0 1 2 | 5.9715 | 14.82 | 2 | 174.4 | 38.7 | 23.0 | 31.1 |
| 1 1 −1 | 5.7125 | 15.50 | 2 | 48.0 | 2.7 | 17.0 | 15.6 |
| 1 0 −2 | 5.3392 | 16.59 | 2 | 163.7 | 27.1 | 30.9 | 44.9 |
| 1 1 2 | 5.1649 | 17.15 | 2 | 225.8 | 48.2 | 29.5 | 38.3 |
| 1 −1 0 | 5.0461 | 17.56 | 2 | 109.7 | 10.8 | 9.4 | 3.7 |
| −1 1 1 | 5.0244 | 17.64 | 2 | 206.9 | 38.2 | 25.9 | 28.1 |
| 1 1 −2 | 4.4974 | 19.72 | 2 | 57.6 | 2.4 | 19.2 | 12.3 |
| 1 −1 1 | 4.4959 | 19.73 | 2 | 99.4 | 7.0 | 20.7 | 14.3 |
| −1 1 2 | 4.4504 | 19.93 | 2 | 60.6 | 2.5 | 22.5 | 16.7 |
| 1 2 1 | 4.1914 | 21.18 | 2 | 148.8 | 13.5 | 36.2 | 38.3 |
| 1 2 0 | 4.1310 | 21.49 | 2 | 66.2 | 2.6 | 17.8 | 9.0 |
| 0 2 0 | 4.0982 | 21.67 | 2 | 111.4 | 7.2 | 22.5 | 14.2 |
| 2 1 0 | 4.0234 | 22.08 | 2 | 157.3 | 13.9 | 28.0 | 21.1 |
| 0 2 2 | 3.9289 | 22.61 | 2 | 151.0 | 12.2 | 22.5 | 13.1 |
| 2 1 −1 | 3.8052 | 23.36 | 2 | 88.2 | 3.9 | 25.6 | 15.8 |
| 1 −1 2 | 3.7740 | 23.55 | 2 | 191.1 | 17.9 | 43.1 | 44.2 |
| 1 2 −1 | 3.7578 | 23.66 | 2 | 190.7 | 17.7 | 30.7 | 22.3 |
| 2 0 1 | 3.7533 | 23.69 | 2 | 256.1 | 31.8 | 48.4 | 55.2 |
| 1 1 −3 | 3.5630 | 24.97 | 2 | 198.7 | 17.1 | 30.4 | 19.6 |
| 2 1 2 | 3.5620 | 24.98 | 2 | 156.0 | 10.5 | 29.5 | 18.4 |
| 0 2 3 | 3.4667 | 25.68 | 2 | 165.4 | 11.2 | 30.7 | 18.9 |
| 2 1 −2 | 3.3925 | 26.25 | 2 | 145.7 | 8.3 | 25.8 | 12.9 |
| −1 2 1 | 3.3567 | 26.53 | 2 | 218.0 | 18.1 | 46.3 | 40.5 |
| 2 2 1 | 3.3551 | 26.55 | 2 | 70.8 | 1.9 | 25.8 | 12.5 |
| 2 2 0 | 3.3418 | 26.65 | 2 | 215.5 | 17.5 | 46.8 | 41.1 |
| 1 −2 0 | 3.2902 | 27.08 | 2 | 123.7 | 5.6 | 32.4 | 19.1 |
| 1 1 4 | 3.2489 | 27.43 | 2 | 165.2 | 9.7 | 40.0 | 28.3 |
| −2 1 1 | 3.2458 | 27.46 | 2 | 159.7 | 9.1 | 26.7 | 12.6 |
| 2 −1 0 | 3.2351 | 27.55 | 2 | 166.8 | 9.8 | 25.5 | 11.5 |
| −1 2 2 | 3.2330 | 27.57 | 2 | 218.4 | 16.8 | 38.5 | 26.1 |
| 1 0 −4 | 3.2213 | 27.67 | 2 | 181.1 | 11.4 | 25.6 | 11.5 |
| 2 2 2 | 3.1835 | 28.01 | 2 | 178.7 | 10.9 | 43.7 | 32.7 |
| 1 −1 3 | 3.1391 | 28.41 | 2 | 65.8 | 1.4 | 23.2 | 8.9 |
| −1 1 4 | 3.1030 | 28.75 | 2 | 104.9 | 3.5 | 31.5 | 16.2 |
| 1 0 4 | 3.0989 | 28.79 | 2 | 166.6 | 8.9 | 39.5 | 25.3 |
| −2 1 2 | 3.0887 | 28.88 | 2 | 131.4 | 5.5 | 27.1 | 11.8 |
| 2 −1 1 | 3.0611 | 29.15 | 2 | 127.8 | 5.1 | 26.6 | 11.2 |
| 0 2 4 | 2.9857 | 29.90 | 2 | 122.5 | 4.4 | 33.9 | 17.4 |
| 0 1 −4 | 2.9485 | 30.29 | 2 | 242.1 | 16.9 | 46.0 | 31.2 |
| 2 0 3 | 2.9232 | 30.56 | 2 | 117.3 | 3.9 | 23.1 | 7.7 |
| 2 2 3 | 2.8984 | 30.83 | 2 | 119.2 | 3.9 | 28.7 | 11.8 |
| 1 3 0 | 2.8331 | 31.55 | 2 | 166.2 | 7.3 | 27.3 | 10.2 |
| −2 1 3 | 2.8254 | 31.64 | 2 | 70.7 | 1.3 | 29.3 | 11.6 |
| 1 2 −3 | 2.8076 | 31.85 | 2 | 95.4 | 2.4 | 24.0 | 7.7 |
| 2 −1 2 | 2.7904 | 32.05 | 2 | 112.2 | 3.2 | 43.0 | 24.4 |
| 0 2 −3 | 2.7659 | 32.34 | 2 | 183.4 | 8.4 | 32.5 | 13.7 |
| 0 3 2 | 2.7598 | 32.41 | 2 | 128.7 | 4.1 | 31.2 | 12.6 |
| 0 0 5 | 2.7553 | 32.47 | 2 | 384.0 | 36.5 | 78.1 | 78.9 |
| 1 1 5 | 2.6805 | 33.40 | 2 | 125.6 | 3.7 | 31.7 | 12.4 |
| 3 1 −1 | 2.6786 | 33.43 | 2 | 93.8 | 2.0 | 40.4 | 20.0 |
| −1 2 4 | 2.6620 | 33.64 | 2 | 102.6 | 2.4 | 34.5 | 14.4 |
| 1 −1 4 | 2.6417 | 33.91 | 2 | 210.1 | 10.0 | 37.7 | 17.0 |
| 0 3 3 | 2.6193 | 34.21 | 2 | 213.9 | 10.1 | 44.4 | 23.1 |
| 3 0 −1 | 2.6184 | 34.22 | 2 | 165.8 | 6.1 | 35.2 | 14.5 |
| 2 3 0 | 2.6074 | 34.37 | 2 | 260.9 | 14.9 | 48.9 | 27.8 |
| 2 3 2 | 2.5968 | 34.51 | 2 | 112.8 | 2.8 | 36.4 | 15.3 |
| 0 3 −1 | 2.5724 | 34.85 | 2 | 195.0 | 8.1 | 28.5 | 9.2 |
| 2 2 −3 | 2.5408 | 35.30 | 2 | 235.7 | 11.5 | 61.1 | 41.4 |
| 3 1 −2 | 2.5300 | 35.45 | 2 | 298.0 | 18.2 | 60.8 | 40.6 |
| 2 −2 0 | 2.5230 | 35.55 | 2 | 147.0 | 4.4 | 36.0 | 14.2 |
| −2 2 2 | 2.5122 | 35.71 | 2 | 266.1 | 14.3 | 55.1 | 32.9 |
| 2 3 −1 | 2.4823 | 36.16 | 2 | 192.2 | 7.2 | 45.6 | 22.1 |
| 3 2 −1 | 2.4795 | 36.20 | 2 | 198.1 | 7.7 | 30.0 | 9.5 |
| 3 2 2 | 2.4735 | 36.29 | 2 | 148.7 | 4.3 | 32.0 | 10.8 |
| 2 3 3 | 2.4641 | 36.43 | 2 | 116.3 | 2.6 | 27.9 | 8.1 |
| 0 1 −5 | 2.4514 | 36.63 | 2 | 121.9 | 2.8 | 32.3 | 10.8 |
| −1 3 1 | 2.4422 | 36.77 | 2 | 200.5 | 7.6 | 45.8 | 21.5 |
| −2 2 3 | 2.3909 | 37.59 | 2 | 120.3 | 2.6 | 30.1 | 8.9 |
| 3 1 3 | 2.3747 | 37.86 | 2 | 206.5 | 7.6 | 36.4 | 12.9 |
| 0 1 6 | 2.3517 | 38.24 | 2 | 178.8 | 5.5 | 28.7 | 7.9 |
| 2 0 −5 | 2.3200 | 38.78 | 2 | 134.5 | 3.0 | 30.5 | 8.7 |
| 2 3 4 | 2.2843 | 39.42 | 2 | 148.0 | 3.5 | 31.6 | 9.0 |
| 3 −1 1 | 2.2596 | 39.86 | 2 | 193.1 | 5.9 | 37.0 | 12.2 |
| −2 1 5 | 2.2486 | 40.07 | 2 | 257.0 | 10.3 | 50.4 | 22.4 |
| 3 3 1 | 2.2486 | 40.07 | 2 | 246.2 | 9.5 | 46.7 | 19.2 |
| 2 −2 2 | 2.2480 | 40.08 | 2 | 188.4 | 5.5 | 51.4 | 23.2 |
| −1 1 6 | 2.2395 | 40.24 | 2 | 268.2 | 11.1 | 54.4 | 25.9 |
| 2 0 5 | 2.2075 | 40.85 | 2 | 143.6 | 3.1 | 31.3 | 8.3 |
| 1 0 6 | 2.1746 | 41.49 | 2 | 296.2 | 12.7 | 64.1 | 34.0 |
| 3 3 3 | 2.1224 | 42.56 | 2 | 110.6 | 1.7 | 31.8 | 8.0 |
| 2 4 2 | 2.0957 | 43.13 | 2 | 201.7 | 5.4 | 38.2 | 11.3 |
| 2 3 5 | 2.0891 | 43.27 | 2 | 217.0 | 6.2 | 44.1 | 14.9 |
| 0 4 0 | 2.0491 | 44.16 | 2 | 249.7 | 7.8 | 51.8 | 19.8 |
| 4 1 −1 | 2.0346 | 44.49 | 2 | 172.6 | 3.7 | 36.4 | 9.7 |
| 2 0 −6 | 2.0336 | 44.52 | 2 | 178.6 | 3.9 | 48.3 | 17.0 |
| −2 3 2 | 2.0334 | 44.52 | 2 | 195.9 | 4.7 | 43.4 | 13.7 |
| 1 4 4 | 2.0195 | 44.84 | 2 | 151.6 | 2.8 | 45.6 | 15.0 |
| 0 1 7 | 2.0188 | 44.86 | 2 | 192.3 | 4.5 | 42.5 | 13.0 |
| 4 2 0 | 2.0117 | 45.03 | 2 | 233.1 | 6.5 | 46.2 | 15.3 |
| −3 2 1 | 2.0075 | 45.13 | 2 | 253.8 | 7.7 | 54.0 | 20.8 |
| 2 2 −5 | 1.9954 | 45.42 | 2 | 145.0 | 2.5 | 35.6 | 9.0 |
| 1 3 −4 | 1.9900 | 45.55 | 2 | 138.8 | 2.3 | 38.6 | 10.5 |
| 4 0 0 | 1.9799 | 45.79 | 2 | 173.4 | 3.5 | 42.0 | 12.3 |
| 2 −1 5 | 1.9734 | 45.95 | 2 | 187.8 | 4.1 | 36.1 | 9.0 |
| 4 1 2 | 1.9720 | 45.99 | 2 | 150.7 | 2.6 | 39.4 | 10.7 |
| 2 0 6 | 1.9422 | 46.73 | 2 | 232.8 | 6.0 | 47.9 | 15.4 |
| 4 2 −2 | 1.9026 | 47.77 | 2 | 180.8 | 3.4 | 51.5 | 17.2 |
| 1 4 5 | 1.8975 | 47.90 | 2 | 253.0 | 6.7 | 59.3 | 22.7 |
| 4 2 3 | 1.8817 | 48.33 | 2 | 184.9 | 3.5 | 44.3 | 12.4 |
| 4 1 −3 | 1.8769 | 48.46 | 2 | 110.3 | 1.2 | 36.0 | 8.2 |
| −1 2 7 | 1.8623 | 48.87 | 2 | 197.2 | 3.9 | 36.4 | 8.2 |
| 0 4 5 | 1.8547 | 49.08 | 2 | 199.3 | 3.9 | 40.0 | 9.9 |
| 4 3 2 | 1.8479 | 49.27 | 2 | 163.0 | 2.6 | 36.8 | 8.3 |
| 2 −3 2 | 1.8346 | 49.65 | 2 | 246.7 | 5.9 | 58.0 | 20.4 |
| 3 4 −1 | 1.8302 | 49.78 | 2 | 156.8 | 2.4 | 42.9 | 11.1 |
| −1 4 4 | 1.8108 | 50.35 | 2 | 205.7 | 3.9 | 47.5 | 13.4 |
| 2 2 7 | 1.8081 | 50.43 | 2 | 157.4 | 2.3 | 46.1 | 12.6 |
| 1 −4 1 | 1.7962 | 50.79 | 2 | 199.0 | 3.6 | 44.2 | 11.4 |
| 1 −3 4 | 1.7933 | 50.88 | 2 | 249.2 | 5.7 | 69.0 | 27.8 |
| 3 2 6 | 1.7902 | 50.97 | 2 | 137.9 | 1.7 | 37.6 | 8.2 |
| 1 4 −3 | 1.7893 | 51.00 | 2 | 116.2 | 1.2 | 37.2 | 8.0 |
| 4 2 4 | 1.7810 | 51.25 | 2 | 139.8 | 1.8 | 37.6 | 8.1 |
| 3 1 6 | 1.7776 | 51.36 | 2 | 195.1 | 3.4 | 49.8 | 14.2 |
| 4 1 4 | 1.7672 | 51.69 | 2 | 197.1 | 3.4 | 44.5 | 11.2 |
| 0 1 8 | 1.7666 | 51.70 | 2 | 176.4 | 2.7 | 55.6 | 17.5 |
| 4 1 −4 | 1.7655 | 51.74 | 2 | 180.8 | 2.9 | 44.4 | 11.2 |
| 1 4 6 | 1.7655 | 51.74 | 2 | 226.7 | 4.5 | 46.6 | 12.3 |
| 3 4 −2 | 1.7480 | 52.29 | 2 | 119.4 | 1.2 | 39.7 | 8.8 |
| 2 3 −5 | 1.7448 | 52.40 | 2 | 210.7 | 3.8 | 41.4 | 9.5 |
| 3 −2 3 | 1.7313 | 52.84 | 2 | 160.4 | 2.2 | 44.0 | 10.6 |
| 2 0 7 | 1.7263 | 53.00 | 2 | 136.3 | 1.5 | 39.3 | 8.4 |
| 1 5 3 | 1.7231 | 53.11 | 2 | 162.3 | 2.2 | 43.3 | 10.2 |
| 2 5 2 | 1.7230 | 53.11 | 2 | 173.5 | 2.5 | 40.1 | 8.7 |
| −2 2 7 | 1.6994 | 53.91 | 2 | 223.7 | 4.0 | 51.9 | 14.3 |
| −2 3 6 | 1.6779 | 54.66 | 2 | 124.1 | 1.2 | 42.9 | 9.5 |
| −4 1 4 | 1.6743 | 54.78 | 2 | 182.2 | 2.6 | 40.7 | 8.5 |
| 4 3 −3 | 1.6686 | 54.99 | 2 | 165.2 | 2.1 | 39.6 | 8.1 |
| 1 4 −4 | 1.6572 | 55.40 | 2 | 254.5 | 4.9 | 57.2 | 16.6 |
| 2 5 4 | 1.6566 | 55.42 | 2 | 170.9 | 2.2 | 52.1 | 13.8 |
| 3 2 −6 | 1.6393 | 56.05 | 2 | 261.1 | 5.0 | 63.9 | 20.3 |
| −3 2 6 | 1.6256 | 56.57 | 2 | 193.2 | 2.7 | 40.7 | 8.1 |
| 3 −2 4 | 1.6194 | 56.81 | 2 | 211.6 | 3.2 | 49.0 | 11.7 |
| 5 0 0 | 1.5839 | 58.20 | 2 | 105.9 | 0.8 | 43.2 | 8.7 |
| 4 2 −5 | 1.5831 | 58.23 | 2 | 249.8 | 4.2 | 59.2 | 16.5 |
| 4 3 −4 | 1.5732 | 58.63 | 2 | 181.3 | 2.2 | 46.7 | 10.1 |
| 1 5 −2 | 1.5721 | 58.68 | 2 | 188.9 | 2.4 | 50.4 | 11.8 |
| 5 0 1 | 1.5642 | 59.01 | 2 | 176.0 | 2.0 | 44.1 | 8.9 |
| 4 3 6 | 1.5259 | 60.64 | 2 | 221.3 | 3.0 | 56.5 | 14.1 |
| 2 4 −5 | 1.5152 | 61.11 | 2 | 163.3 | 1.6 | 51.4 | 11.5 |
| 4 5 3 | 1.4775 | 62.84 | 2 | 177.4 | 1.8 | 47.6 | 9.5 |

### Limits

As a test, six supercells were drawn from the harmonic phonons' own distribution of displacements, with zero-point motion. This is the rms force that the harmonic constants miss in them, as a share of the whole, at the first of 100, 300 and 600 K where it passes 40%. The test's supercell is smaller than the phonons', and has harmonic constants of its own. A large share need not shift an element's mean frequency much.

| T (K) | All atoms of S3 | S | Ca | Se | Hf |
| --- | --- | --- | --- | --- | --- |
| 600 | 38% | 36% | 38% | 46% | 32% |

Texture, absorption, anomalous scattering and diffuse scattering are left out. For Se in S3 46% of the rms force isn't harmonic at 600 K, so that element's motion is rough from there. No separate long-range electric term is added to the phonons, so the splitting of longitudinal from transverse optical modes is missing at Γ and rough near it.

## Local structure and the atoms' vibrations of polymorph S3

The phonons here are calculated in the learned interatomic potential that was used for the structure search.

Total scattering and X-ray absorption fine structure see distances between atoms, blurred by vibration. Neighbours tend to move together, so the blur is less than their separate motions would give. For two atoms joined by the unit vector d, the mean square relative displacement is σ² = d·U₁·d + d·U₂·d − 2⟨(d·u₁)(d·u₂)⟩, where U is an atom's own mean square displacement and the last term is summed over all the phonons with their phases.

### Polymorph S3

The phonons are the learned potential's, from a supercell of 1813 atoms and a mesh of 10×8×6 wave vectors. Distances are those of its static structure, with no thermal expansion.

#### Near contacts

Each row is a set of contacts that symmetry makes equal, in the first shell of its two elements. Two elements are listed if their shortest distance is within 1.25 times the larger of their nearest-neighbour distances. A shell ends at the widest gap in their distances that begins within 1.35 times the shortest. σ² is in Å². The last column is the share of the two atoms' separate motion at 300 K that their moving together removes.

| Pair | Length (Å) | In the primitive cell | σ² at 20 K | σ² at 100 K | σ² at 200 K | σ² at 300 K | σ² at 450 K | σ² at 600 K | Correlation |
| --- | --- | --- | --- | --- | --- | --- | --- | --- | --- |
| S–S | 2.015 | 1 | 0.0021 | 0.0022 | 0.0023 | 0.0027 | 0.0034 | 0.0042 | 96% |
| S–S | 2.036 | 1 | 0.0022 | 0.0022 | 0.0024 | 0.0027 | 0.0035 | 0.0043 | 95% |
| S–S | 2.045 | 1 | 0.0020 | 0.0020 | 0.0021 | 0.0024 | 0.0029 | 0.0036 | 95% |
| S–S | 2.060 | 1 | 0.0021 | 0.0021 | 0.0022 | 0.0025 | 0.0032 | 0.0039 | 95% |
| S–S | 2.071 | 1 | 0.0022 | 0.0022 | 0.0023 | 0.0027 | 0.0034 | 0.0042 | 93% |
| S–S | 2.074 | 1 | 0.0024 | 0.0024 | 0.0026 | 0.0031 | 0.0040 | 0.0051 | 93% |
| S–S | 2.090 | 1 | 0.0020 | 0.0021 | 0.0022 | 0.0025 | 0.0031 | 0.0038 | 94% |
| S–S | 2.092 | 1 | 0.0022 | 0.0022 | 0.0024 | 0.0028 | 0.0035 | 0.0044 | 93% |
| S–S | 2.095 | 1 | 0.0021 | 0.0021 | 0.0022 | 0.0025 | 0.0032 | 0.0039 | 96% |
| S–S | 2.098 | 1 | 0.0023 | 0.0023 | 0.0025 | 0.0029 | 0.0037 | 0.0046 | 94% |
| S–S | 2.102 | 1 | 0.0026 | 0.0027 | 0.0030 | 0.0036 | 0.0048 | 0.0061 | 96% |
| S–S | 2.104 | 1 | 0.0022 | 0.0022 | 0.0024 | 0.0027 | 0.0034 | 0.0043 | 92% |
| S–S | 2.135 | 1 | 0.0025 | 0.0025 | 0.0028 | 0.0034 | 0.0044 | 0.0056 | 91% |
| Ca–S | 2.730 | 1 | 0.0034 | 0.0037 | 0.0049 | 0.0066 | 0.0092 | 0.0120 | 82% |
| Ca–S | 2.736 | 1 | 0.0036 | 0.0039 | 0.0052 | 0.0069 | 0.0097 | 0.0127 | 80% |
| Ca–S | 2.779 | 1 | 0.0037 | 0.0042 | 0.0059 | 0.0081 | 0.0115 | 0.0150 | 67% |
| Ca–S | 2.785 | 1 | 0.0037 | 0.0043 | 0.0062 | 0.0084 | 0.0121 | 0.0158 | 76% |
| Ca–S | 2.805 | 1 | 0.0040 | 0.0046 | 0.0065 | 0.0089 | 0.0127 | 0.0167 | 71% |
| Ca–S | 2.813 | 1 | 0.0044 | 0.0052 | 0.0075 | 0.0104 | 0.0150 | 0.0198 | 81% |
| Ca–S | 2.823 | 1 | 0.0040 | 0.0047 | 0.0066 | 0.0091 | 0.0130 | 0.0171 | 68% |
| Ca–S | 2.857 | 1 | 0.0046 | 0.0054 | 0.0080 | 0.0112 | 0.0161 | 0.0212 | 65% |
| Ca–S | 2.906 | 1 | 0.0045 | 0.0054 | 0.0080 | 0.0111 | 0.0161 | 0.0211 | 65% |
| Ca–S | 2.979 | 1 | 0.0056 | 0.0079 | 0.0129 | 0.0185 | 0.0271 | 0.0358 | 56% |
| Ca–S | 2.984 | 1 | 0.0055 | 0.0072 | 0.0115 | 0.0164 | 0.0239 | 0.0316 | 59% |
| Ca–S | 2.989 | 1 | 0.0055 | 0.0073 | 0.0118 | 0.0167 | 0.0245 | 0.0324 | 58% |
| Ca–S | 3.136 | 1 | 0.0061 | 0.0092 | 0.0155 | 0.0224 | 0.0329 | 0.0436 | 49% |
| Ca–S | 3.143 | 1 | 0.0060 | 0.0092 | 0.0155 | 0.0224 | 0.0330 | 0.0438 | 49% |
| Ca–S | 3.237 | 1 | 0.0076 | 0.0136 | 0.0241 | 0.0353 | 0.0523 | 0.0695 | 18% |
| Ca–S | 3.246 | 1 | 0.0059 | 0.0097 | 0.0167 | 0.0242 | 0.0357 | 0.0474 | 37% |
| Se–S | 2.160 | 1 | 0.0017 | 0.0017 | 0.0019 | 0.0022 | 0.0029 | 0.0037 | 96% |
| Se–S | 2.195 | 1 | 0.0020 | 0.0021 | 0.0025 | 0.0031 | 0.0042 | 0.0054 | 96% |
| Se–S | 2.200 | 1 | 0.0020 | 0.0021 | 0.0025 | 0.0032 | 0.0043 | 0.0055 | 93% |
| Se–S | 2.232 | 1 | 0.0020 | 0.0021 | 0.0024 | 0.0030 | 0.0040 | 0.0052 | 92% |
| Se–S | 2.287 | 1 | 0.0022 | 0.0023 | 0.0028 | 0.0036 | 0.0049 | 0.0064 | 94% |
| Se–S | 2.326 | 1 | 0.0027 | 0.0029 | 0.0039 | 0.0051 | 0.0072 | 0.0094 | 93% |
| Hf–S | 2.459 | 1 | 0.0019 | 0.0021 | 0.0027 | 0.0035 | 0.0048 | 0.0062 | 85% |
| Hf–S | 2.486 | 1 | 0.0020 | 0.0021 | 0.0025 | 0.0033 | 0.0045 | 0.0058 | 88% |
| Hf–S | 2.503 | 1 | 0.0021 | 0.0022 | 0.0027 | 0.0035 | 0.0049 | 0.0063 | 88% |
| Hf–S | 2.510 | 1 | 0.0021 | 0.0022 | 0.0027 | 0.0035 | 0.0049 | 0.0063 | 88% |
| Hf–S | 2.517 | 1 | 0.0022 | 0.0023 | 0.0029 | 0.0037 | 0.0052 | 0.0067 | 88% |
| Hf–S | 2.525 | 1 | 0.0022 | 0.0025 | 0.0032 | 0.0043 | 0.0061 | 0.0079 | 83% |
| Hf–S | 2.525 | 1 | 0.0021 | 0.0022 | 0.0028 | 0.0036 | 0.0051 | 0.0066 | 89% |
| Hf–S | 2.544 | 1 | 0.0021 | 0.0023 | 0.0030 | 0.0040 | 0.0056 | 0.0073 | 88% |
| Hf–S | 2.564 | 1 | 0.0022 | 0.0023 | 0.0029 | 0.0038 | 0.0053 | 0.0069 | 89% |
| Hf–S | 2.566 | 1 | 0.0022 | 0.0024 | 0.0031 | 0.0040 | 0.0057 | 0.0074 | 86% |
| Hf–S | 2.600 | 1 | 0.0024 | 0.0027 | 0.0036 | 0.0048 | 0.0069 | 0.0090 | 86% |
| Hf–S | 2.604 | 1 | 0.0024 | 0.0025 | 0.0034 | 0.0045 | 0.0064 | 0.0083 | 84% |
| Hf–S | 2.618 | 1 | 0.0026 | 0.0028 | 0.0039 | 0.0052 | 0.0074 | 0.0097 | 86% |
| Hf–S | 2.618 | 1 | 0.0025 | 0.0028 | 0.0039 | 0.0052 | 0.0074 | 0.0097 | 80% |
| Hf–S | 2.619 | 1 | 0.0023 | 0.0025 | 0.0034 | 0.0045 | 0.0064 | 0.0083 | 84% |
| Hf–S | 2.619 | 1 | 0.0025 | 0.0027 | 0.0037 | 0.0049 | 0.0070 | 0.0091 | 84% |
| Hf–S | 2.623 | 1 | 0.0025 | 0.0028 | 0.0038 | 0.0051 | 0.0073 | 0.0095 | 85% |
| Hf–S | 2.640 | 1 | 0.0028 | 0.0032 | 0.0046 | 0.0063 | 0.0090 | 0.0118 | 79% |
| Hf–S | 2.702 | 1 | 0.0028 | 0.0033 | 0.0049 | 0.0068 | 0.0098 | 0.0129 | 79% |
| Hf–S | 2.703 | 1 | 0.0027 | 0.0031 | 0.0045 | 0.0061 | 0.0088 | 0.0116 | 77% |
| Hf–S | 2.706 | 1 | 0.0030 | 0.0036 | 0.0054 | 0.0075 | 0.0108 | 0.0142 | 73% |
| Hf–S | 2.860 | 1 | 0.0038 | 0.0056 | 0.0094 | 0.0134 | 0.0198 | 0.0261 | 63% |
| Se–Se | 2.300 | 1 | 0.0015 | 0.0016 | 0.0021 | 0.0028 | 0.0039 | 0.0050 | 94% |
| Se–Se | 2.309 | 1 | 0.0016 | 0.0017 | 0.0022 | 0.0029 | 0.0041 | 0.0054 | 96% |
| Se–Se | 2.348 | 1 | 0.0017 | 0.0018 | 0.0025 | 0.0033 | 0.0047 | 0.0061 | 96% |
| Se–Se | 2.372 | 1 | 0.0017 | 0.0019 | 0.0025 | 0.0034 | 0.0048 | 0.0063 | 95% |
| Se–Se | 2.393 | 1 | 0.0018 | 0.0021 | 0.0029 | 0.0039 | 0.0056 | 0.0074 | 96% |
| Hf–Se | 2.782 | 1 | 0.0018 | 0.0023 | 0.0037 | 0.0052 | 0.0076 | 0.0100 | 82% |

Where a shell is narrow, a measurement sees its thermal σ² and the static variance of its lengths added together. By kind, and split at any gap of over 0.2 Å, these are:

| Pair | Contacts in the primitive cell | Mean length (Å) | Static variance (Å²) | Thermal σ² at 20 K (Å²) | At 300 K | Range of lengths (Å) | Range of σ² at 300 K |
| --- | --- | --- | --- | --- | --- | --- | --- |
| S–S | 13 | 2.078 | 0.0010 | 0.0022 | 0.0028 | 2.015 to 2.135 | 0.0024 to 0.0036 |
| Ca–S | 16 | 2.934 | 0.0287 | 0.0049 | 0.0148 | 2.730 to 3.246 | 0.0066 to 0.0353 |
| Se–S | 6 | 2.233 | 0.0032 | 0.0021 | 0.0034 | 2.160 to 2.326 | 0.0022 to 0.0051 |
| Hf–S | 22 | 2.596 | 0.0081 | 0.0024 | 0.0051 | 2.459 to 2.860 | 0.0033 to 0.0134 |
| Se–Se | 5 | 2.344 | 0.0013 | 0.0017 | 0.0033 | 2.300 to 2.393 | 0.0028 to 0.0039 |
| Hf–Se | 1 | 2.782 | 0.0000 | 0.0018 | 0.0052 | 2.782 to 2.782 | 0.0052 to 0.0052 |

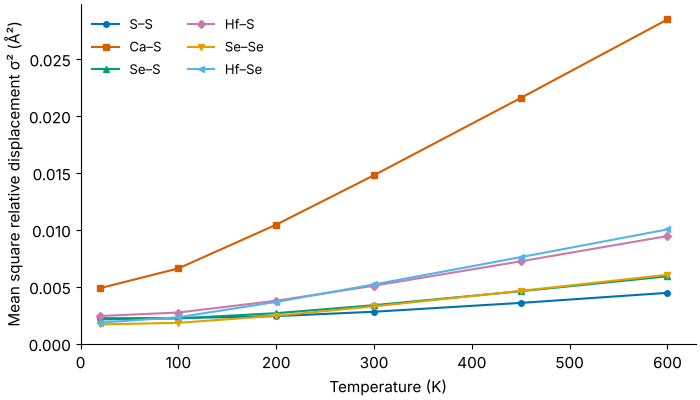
The mean σ² of each kind of near contact in S3. A stiff bond has a small value that rises slowly.

#### Pair distribution

Every pair within 13.5 Å adds a Gaussian of variance σ² at its distance. With ρᵢⱼ(r) the pairs of two elements per Å and per atom, each counted from both of its atoms, ρ the atoms per Å³ and w an element's weight, G(r) = Σ wᵢ·wⱼ·ρᵢⱼ(r)/(⟨w⟩²·r) − 4πr·ρ. Here ρ = 1/24.983. For X-rays w is taken as the atomic number, and for neutrons it is the natural element's scattering length in pymatgen's table. At 300 K, in 1/Å²:

| r (Å) | X-rays | neutrons |
| --- | --- | --- |
| 1.20 | −0.60 | −0.60 |
| 1.30 | −0.65 | −0.65 |
| 1.40 | −0.70 | −0.70 |
| 1.50 | −0.75 | −0.75 |
| 1.60 | −0.80 | −0.80 |
| 1.70 | −0.86 | −0.86 |
| 1.80 | −0.91 | −0.91 |
| 1.90 | −0.94 | −0.94 |
| 2.00 | −0.58 | −0.59 |
| 2.10 | −0.02 | 0.00 |
| 2.20 | −0.21 | 0.05 |
| 2.30 | 0.36 | 1.23 |
| 2.40 | 0.31 | 0.69 |
| 2.50 | 1.64 | 0.55 |
| 2.60 | 1.90 | 0.61 |
| 2.70 | 0.67 | 0.05 |
| 2.80 | −0.13 | −0.29 |
| 2.90 | −0.78 | −0.75 |
| 3.00 | −0.95 | −0.85 |
| 3.10 | −0.89 | −0.76 |
| 3.20 | −0.79 | −0.65 |
| 3.30 | −0.64 | −0.48 |
| 3.40 | −0.19 | −0.09 |
| 3.50 | 0.91 | 0.68 |
| 3.60 | 1.37 | 1.21 |
| 3.70 | 0.69 | 1.09 |
| 3.80 | 0.38 | 0.84 |
| 3.90 | 0.36 | 0.61 |
| 4.00 | 0.33 | 0.42 |
| 4.10 | −0.02 | 0.07 |
| 4.20 | −0.49 | −0.34 |
| 4.30 | −0.83 | −0.62 |
| 4.40 | −0.95 | −0.73 |
| 4.50 | −0.84 | −0.64 |
| 4.60 | −0.57 | −0.42 |
| 4.70 | −0.28 | −0.19 |
| 4.80 | −0.08 | −0.06 |
| 4.90 | −0.01 | −0.06 |
| 5.00 | 0.00 | −0.07 |
| 5.10 | −0.04 | −0.08 |
| 5.20 | −0.10 | −0.12 |
| 5.30 | −0.17 | −0.19 |
| 5.40 | −0.19 | −0.17 |
| 5.50 | −0.13 | −0.08 |
| 5.60 | −0.01 | 0.01 |
| 5.70 | 0.07 | 0.07 |
| 5.80 | 0.07 | 0.12 |
| 5.90 | 0.06 | 0.16 |
| 6.00 | 0.11 | 0.23 |
| 6.10 | 0.16 | 0.27 |
| 6.20 | 0.12 | 0.25 |
| 6.30 | −0.01 | 0.13 |
| 6.40 | −0.26 | −0.11 |
| 6.50 | −0.50 | −0.35 |
| 6.60 | −0.54 | −0.45 |
| 6.70 | −0.42 | −0.41 |
| 6.80 | −0.22 | −0.27 |
| 6.90 | −0.03 | −0.11 |
| 7.00 | 0.09 | −0.01 |
| 7.10 | 0.06 | 0.00 |
| 7.20 | 0.02 | 0.01 |
| 7.30 | 0.14 | 0.10 |
| 7.40 | 0.21 | 0.16 |
| 7.50 | 0.23 | 0.16 |
| 7.60 | 0.25 | 0.15 |
| 7.70 | 0.19 | 0.09 |
| 7.80 | 0.06 | 0.01 |
| 7.90 | 0.03 | 0.00 |
| 8.00 | 0.27 | 0.15 |

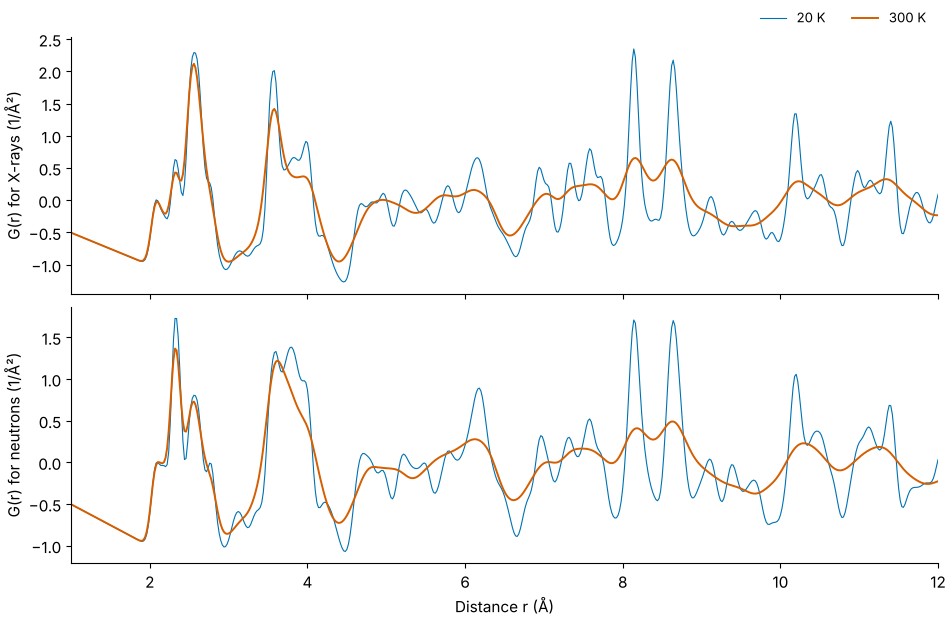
The reduced pair distribution function of S3 at 20 and 300 K, weighted for X-rays and for neutrons. The peaks' widths come from harmonic vibration alone, with no instrument's blur.

#### Kinetic energies and isotopes

An atom's kinetic energy K is half of its share of every mode's energy, and its mean force constant is its mass times its mean square angular frequency. K exceeds the classical 3kT/2 by an amount that, when hot, goes as the force constant over the mass, so among one element's sites the stiffest draws the heavy isotopes most. Modes too soft to count elsewhere are given their classical energy here. For a nominal isotope one unit heavier than the element's mean mass m, whether or not it has one, ln β = (K/kT − 3/2)/(m + 1), to first order in the mass. For the first site below at 300 K that is (44.295/25.852 − 1.5)/(32.06 + 1) = 6.46×10⁻³. Between two phases at equilibrium the difference of their 1000 ln β is the vibrational part of the fractionation, per thousand. In the heaviest elements the nucleus's size matters more.

| Element | Atoms | Nearest neighbour (Å) | K at 20 K (meV) | K at 300 K | K at 600 K | Force constant (N/m) | 1000 ln β at 300 K | At 600 K |
| --- | --- | --- | --- | --- | --- | --- | --- | --- |
| S | 1 | 2.045 | 21.783 | 44.295 | 80.457 | 150 | 6.46 | 1.70 |
| S | 1 | 2.160 | 22.799 | 44.526 | 80.550 | 154 | 6.72 | 1.75 |
| S | 1 | 2.060 | 22.453 | 44.235 | 80.410 | 147 | 6.38 | 1.67 |
| S | 1 | 2.095 | 22.508 | 44.310 | 80.447 | 149 | 6.47 | 1.69 |
| S | 1 | 2.104 | 24.146 | 44.617 | 80.592 | 156 | 6.83 | 1.78 |
| S | 1 | 2.104 | 23.748 | 44.415 | 80.486 | 151 | 6.60 | 1.71 |
| S | 1 | 2.092 | 23.557 | 44.381 | 80.468 | 150 | 6.56 | 1.70 |
| S | 1 | 2.090 | 23.211 | 44.446 | 80.521 | 153 | 6.63 | 1.73 |
| S | 1 | 2.095 | 23.043 | 44.406 | 80.494 | 152 | 6.58 | 1.72 |
| S | 1 | 2.015 | 21.895 | 44.277 | 80.433 | 149 | 6.43 | 1.68 |
| S | 1 | 2.098 | 24.488 | 44.801 | 80.685 | 161 | 7.05 | 1.83 |
| S | 1 | 2.015 | 23.998 | 45.590 | 81.155 | 187 | 7.97 | 2.11 |
| S | 1 | 2.060 | 25.473 | 45.734 | 81.213 | 189 | 8.14 | 2.14 |
| S | 1 | 2.036 | 22.410 | 44.730 | 80.687 | 162 | 6.96 | 1.83 |
| S | 1 | 2.525 | 23.900 | 43.858 | 80.154 | 133 | 5.94 | 1.52 |
| S | 1 | 2.459 | 23.721 | 43.977 | 80.225 | 137 | 6.08 | 1.56 |
| S | 1 | 2.195 | 22.630 | 44.337 | 80.436 | 148 | 6.50 | 1.69 |
| S | 1 | 2.036 | 22.121 | 44.631 | 80.628 | 159 | 6.85 | 1.80 |
| S | 1 | 2.074 | 23.172 | 44.652 | 80.618 | 158 | 6.87 | 1.79 |
| S | 1 | 2.090 | 24.982 | 45.145 | 80.885 | 172 | 7.45 | 1.95 |
| S | 1 | 2.098 | 22.631 | 44.462 | 80.520 | 153 | 6.65 | 1.73 |
| S | 1 | 2.045 | 25.144 | 45.410 | 81.035 | 180 | 7.76 | 2.04 |
| S | 1 | 2.071 | 23.331 | 44.662 | 80.627 | 159 | 6.88 | 1.80 |
| S | 1 | 2.074 | 21.961 | 44.562 | 80.594 | 157 | 6.77 | 1.78 |
| Ca | 1 | 2.736 | 14.950 | 41.031 | 78.699 | 73 | 2.12 | 0.54 |
| Ca | 1 | 2.730 | 17.003 | 41.658 | 79.022 | 94 | 2.71 | 0.69 |
| Se | 1 | 2.309 | 12.773 | 40.774 | 78.571 | 128 | 0.97 | 0.25 |
| Se | 1 | 2.300 | 12.614 | 40.785 | 78.578 | 129 | 0.97 | 0.25 |
| Se | 1 | 2.232 | 13.069 | 41.038 | 78.715 | 146 | 1.09 | 0.28 |
| Se | 1 | 2.195 | 12.757 | 40.867 | 78.624 | 135 | 1.01 | 0.26 |
| Se | 1 | 2.309 | 12.655 | 40.766 | 78.567 | 127 | 0.96 | 0.24 |
| Se | 1 | 2.348 | 12.567 | 40.675 | 78.519 | 121 | 0.92 | 0.23 |
| Se | 1 | 2.160 | 14.047 | 41.334 | 78.874 | 167 | 1.24 | 0.32 |
| Se | 1 | 2.200 | 13.131 | 41.016 | 78.707 | 145 | 1.08 | 0.28 |
| Hf | 1 | 2.503 | 12.006 | 40.521 | 78.443 | 253 | 0.38 | 0.10 |
| Hf | 1 | 2.486 | 12.443 | 40.647 | 78.507 | 271 | 0.40 | 0.10 |
| Hf | 1 | 2.459 | 12.115 | 40.600 | 78.485 | 265 | 0.39 | 0.10 |

### Limits

As a test, six supercells were drawn from the harmonic phonons' own distribution of displacements, with zero-point motion. This is the rms force that the harmonic constants miss in them, as a share of the whole, at the first of 100, 300 and 600 K where it passes 40%. The test's supercell is smaller than the phonons', and has harmonic constants of its own. A large share need not shift an element's mean frequency much.

| T (K) | All atoms of S3 | S | Ca | Se | Hf |
| --- | --- | --- | --- | --- | --- |
| 600 | 38% | 36% | 38% | 46% | 32% |

The motion is harmonic, so the peaks are symmetric. These values have no error bar of their own. For Se in S3 46% of the rms force isn't harmonic at 600 K, so that element's motion is rough from there. No separate long-range electric term is added to the phonons, so the splitting of longitudinal from transverse optical modes is missing at Γ and rough near it.

## Optical properties of Ca2Hf3Se8S24 in polymorph S3

It is one ordered structure, in space group P1.

#### Set-up

The cell has 37 atoms, and these vectors in Å, which fix the axes x, y and z and all fractional coordinates: a₁ = (8.1663, 0.0039, 0.0054); a₂ = (2.2953, 8.3604, 0.0018); a₃ = (0.0244, 3.0121, 13.6591). The ground state is that of r²SCAN+rVV10 in VASP, at 600 eV on a 2×2×2 mesh, with 248 valence electrons.

```
       N       E                     dE             d eps       ncg     rms          rms(c)
DAV:   1    -0.489771361076E+03   -0.48977E+03   -0.93933E+00  2888   0.941E+00    0.505E+01
DAV:   2    -0.489757955083E+03    0.13406E-01   -0.74437E-01  4352   0.396E+00    0.454E+01
DAV:   3    -0.490345360927E+03   -0.58741E+00   -0.33683E+00  3872   0.502E+00    0.106E+02
DAV:   4    -0.489710023032E+03    0.63534E+00   -0.22289E+00  3848   0.448E+00    0.327E+00
DAV:   5    -0.489738139490E+03   -0.28116E-01   -0.28980E-01  3696   0.139E+00    0.660E+00
DAV:   6    -0.489737953911E+03    0.18558E-03   -0.12529E-02  3968   0.440E-01    0.351E+00
DAV:   7    -0.489737392833E+03    0.56108E-03   -0.23206E-03  3728   0.135E-01    0.124E+00
DAV:   8    -0.489737378454E+03    0.14379E-04   -0.55830E-04  4064   0.666E-02    0.323E-01
DAV:   9    -0.489737374432E+03    0.40224E-05   -0.28578E-05  2320   0.199E-02
   1 F= -.48973737E+03 E0= -.48973737E+03  d E =-.129430E-24
```

Its density was then held while many empty bands were found on other meshes. ε₂ is the sum of the squared dipoles of all the vertical transitions at each energy, integrated by tetrahedra, and ε₁ follows from it by the Kramers–Kronig relation. This treats electrons and holes as independent, so it has no excitons, no local fields and no transitions that need a phonon. These are the optical run's main settings.

```
ENCUT = 600
NBANDS = 386
ISMEAR = -5
SIGMA = 0.03
METAGGA = R2SCAN
LUSE_VDW = True
BPARAM = 11.95
CPARAM = 0.0093
ICHARG = 11
LOPTICS = True
OMEGAMAX = 120
NEDOS = 12001
CSHIFT = 1e-06
```

#### Convergence

On the 3×3×1 mesh VASP's real part begins with the static tensor:

```
  frequency dependent      REAL DIELECTRIC FUNCTION (independent particle, no local field effects) density-density
     E(ev)        X           Y           Z          XY          YZ          ZX
    0.000000    7.025044    7.273280    7.033086    0.022150    0.180871   -0.551018
```

On the 4×4×2 mesh VASP's real part begins with the static tensor:

```
  frequency dependent      REAL DIELECTRIC FUNCTION (independent particle, no local field effects) density-density
     E(ev)        X           Y           Z          XY          YZ          ZX
    0.000000    6.877095    7.136959    6.954245    0.027920    0.174371   -0.552367
```

| Mesh | Distinct points | Bands | Complete to (eV) | Least direct gap (eV) | ε₁(0) along x | Along y | Along z | Mean |
| --- | --- | --- | --- | --- | --- | --- | --- | --- |
| 3×3×1 | 5 | 400 | 21.88 | 1.470 | 7.025 | 7.273 | 7.033 | 7.110 |
| 4×4×2 | 20 | 400 | 21.76 | 1.470 | 6.877 | 7.137 | 6.954 | 6.989 |

A run is complete up to its top band's lowest level, measured from the valence top. VASP rounds the number of bands up to suit its processors, so two meshes can have unlike numbers. The finer mesh is the one used from here on. As a check, the static limit was also summed directly from the dipoles at the mesh's points, as ε = 1 + (8π e²/V) Σ w r²/ΔE, where r² is the squared dipole as a mean over x, y and z, with e² = 14.400 eV Å, V = 932.43 Å³ and w each point's weight with its spins. That gives 6.988, against 6.989 from VASP. Up to 19 eV, where both runs are complete, this sum is 6.903 on the coarser mesh and 6.920 on the finer. The table shows how this sum and the oscillator strengths build up with the transitions' energy.

| Up to (eV) | ε₁(0) so far | Electrons' worth of strength |
| --- | --- | --- |
| 2 | 1.137 | 0.29 |
| 3 | 1.988 | 4.09 |
| 4 | 3.028 | 12.68 |
| 5 | 3.849 | 23.81 |
| 6 | 4.466 | 36.50 |
| 7 | 5.068 | 53.66 |
| 8 | 5.533 | 71.32 |
| 9 | 5.929 | 90.63 |
| 10 | 6.233 | 109.08 |
| 12 | 6.588 | 137.65 |
| 14 | 6.775 | 158.70 |
| 16 | 6.865 | 172.18 |
| 18 | 6.907 | 180.32 |
| 20 | 6.929 | 185.77 |
| 22 | 6.942 | 189.44 |
| 24 | 6.948 | 191.68 |
| 26 | 6.952 | 193.31 |
| 28 | 6.963 | 198.94 |
| 30 | 6.967 | 201.27 |
| all | 6.988 | 220.44 |

A complete set of bands would give about the cell's 248 electrons, so 28 are missing, all in transitions above 21.76 eV. One electron's strength at the energy ΔE adds (4π e² ħ²/mV)/ΔE² = 1.48 eV²/ΔE² to the static permittivity. So the permittivity here is too low, by at most 28 × 1.48/21.76² = 0.09, and by less as far as those transitions lie higher.

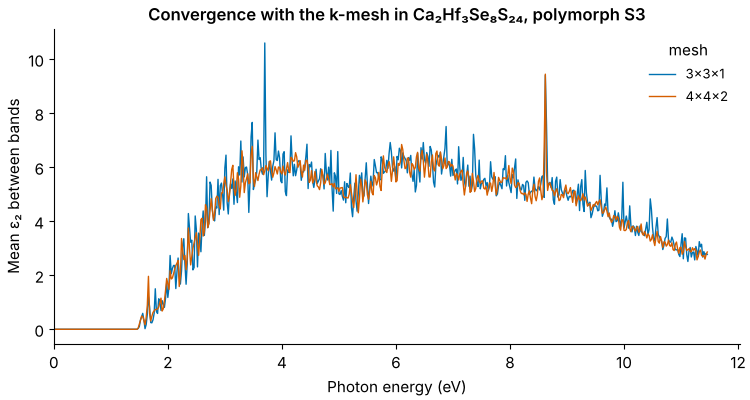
The mean ε₂ of transitions between bands on each k-mesh, as calculated, with no shift and no further smoothing.

#### The gap

The band edges were sought on the finer mesh and in a further run at the held density, at Γ and at the band edges' own points. These are VASP's levels in eV round the gap, where the edges and the least direct gap lie.

```
 k-point    10 :       0.5000    0.5000    0.0000
  band No.  band energies     occupation
    123       3.0275      2.00000
    124       3.1817      2.00000
    125       4.6657      0.00000
    126       4.7383      0.00000
 k-point     3 :       0.0000    0.0000    0.5000
  band No.  band energies     occupation
    123       3.0389      2.00000
    124       3.1300      2.00000
    125       4.6047      0.00000
    126       5.0269      0.00000
 k-point     1 :       0.0000    0.0000    0.0000
  band No.  band energies     occupation
    123       3.0310      2.00000
    124       3.1605      2.00000
    125       4.6310      0.00000
    126       5.0540      0.00000
```

So r²SCAN+rVV10 has the valence top at (0.5, 0.5, 0) and the conduction bottom at (0, 0, 0.5), and its gap is 4.6047 − 3.1817 = 1.423 eV. The least direct gap is 1.470 eV, at Γ.

A semilocal functional tends to make gaps too narrow, so the levels were calculated again in the hybrid HSE06. A gap needs fewer k-points than a spectrum does. It was run at 500 eV on a 2×2×2 mesh, with the band edges' own points added at no weight where the mesh lacks them. r²SCAN was run first with the same settings and no rVV10, to give the starting orbitals and a gap to compare with.

```
 k-point     4 :       0.5000    0.5000    0.0000
  band No.  band energies     occupation
    123       3.0401      2.00000
    124       3.1960      2.00000
    125       4.6937      0.00000
    126       4.7565      0.00000
 k-point     5 :       0.0000    0.0000    0.5000
  band No.  band energies     occupation
    123       3.0520      2.00000
    124       3.1444      2.00000
    125       4.6258      0.00000
    126       5.0507      0.00000
 k-point     1 :       0.0000    0.0000    0.0000
  band No.  band energies     occupation
    123       3.0442      2.00000
    124       3.1735      2.00000
    125       4.6512      0.00000
    126       5.0792      0.00000
```

Its gap is 4.6258 − 3.1960 = 1.430 eV, and its least direct gap among these few points 1.478 eV. The hybrid then took these settings and cycles.

```
ENCUT = 500
NBANDS = 160
GGA = PE
LHFCALC = True
HFSCREEN = 0.20787
PRECFOCK = Fast
```

```
       N       E                     dE             d eps       ncg     rms          rms(c)
DAV:   1    -0.239284908554E+03   -0.23928E+03   -0.73227E+00  3440   0.920E+00    0.192E+02
DAV:   2    -0.239382951675E+03   -0.98043E-01   -0.58255E-01  4192   0.250E+00    0.182E+02
DAV:   3    -0.239372764992E+03    0.10187E-01   -0.35826E-02  4624   0.542E-01    0.148E+02
DAV:   4    -0.239368257984E+03    0.45070E-02   -0.14479E-02  3984   0.296E-01    0.116E+02
DAV:   5    -0.239367362027E+03    0.89596E-03   -0.53648E-03  4320   0.188E-01    0.911E+01
DAV:   6    -0.239367076166E+03    0.28586E-03   -0.10797E-03  2528   0.998E-02    0.690E+01
DAV:   7    -0.239366994109E+03    0.82057E-04   -0.62565E-04  1872   0.102E-01
   1 F= -.23936699E+03 E0= -.23936699E+03  d E =-.959057E-14
```

These are its levels at every point that was run.

```
 k-point     1 :       0.0000    0.0000    0.0000
  band No.  band energies     occupation
    123       2.6715      2.00000
    124       2.7962      2.00000
    125       4.9945      0.00000
    126       5.4093      0.00000
 k-point     2 :       0.5000    0.0000    0.0000
  band No.  band energies     occupation
    123       2.6953      2.00000
    124       2.8078      2.00000
    125       5.0820      0.00000
    126       5.3348      0.00000
 k-point     3 :       0.0000    0.5000    0.0000
  band No.  band energies     occupation
    123       2.6904      2.00000
    124       2.7860      2.00000
    125       5.0720      0.00000
    126       5.2593      0.00000
 k-point     4 :       0.5000    0.5000    0.0000
  band No.  band energies     occupation
    123       2.6647      2.00000
    124       2.8274      2.00000
    125       5.0647      0.00000
    126       5.0836      0.00000
 k-point     5 :       0.0000    0.0000    0.5000
  band No.  band energies     occupation
    123       2.6778      2.00000
    124       2.7649      2.00000
    125       4.9659      0.00000
    126       5.3656      0.00000
 k-point     6 :       0.5000    0.0000    0.5000
  band No.  band energies     occupation
    123       2.6717      2.00000
    124       2.8059      2.00000
    125       5.0291      0.00000
    126       5.3887      0.00000
 k-point     7 :       0.0000    0.5000    0.5000
  band No.  band energies     occupation
    123       2.6826      2.00000
    124       2.7836      2.00000
    125       5.0642      0.00000
    126       5.2357      0.00000
 k-point     8 :       0.5000    0.5000    0.5000
  band No.  band energies     occupation
    123       2.6543      2.00000
    124       2.8096      2.00000
    125       5.0283      0.00000
    126       5.0830      0.00000
 k-point     9 :       0.3333    0.3333    0.0000
  band No.  band energies     occupation
    123       2.6806      2.00000
    124       2.8130      2.00000
    125       5.0482      0.00000
    126       5.2262      0.00000
```

The valence top lies at (0.5, 0.5, 0) and the conduction bottom at (0, 0, 0.5), so the gap is 4.9659 − 2.8274 = 2.139 eV. Among these points the least direct gap is 2.198 eV, at Γ. At the same settings the hybrid thus changes the gap by +0.709 eV. Those settings, with no rVV10, a lower cutoff and fewer points, take the gap from r²SCAN+rVV10's 1.423 to 1.430 eV, which no error bar here covers. Against the gap of the spectrum's own bands, HSE06's lies 2.1385 − 1.4230 = 0.7155 eV higher. Moving all their empty levels up by that puts their least direct gap at 1.470 + 0.716 = 2.19 eV.

For an error bar both were run again on a 2×2×1 mesh. First r²SCAN, then HSE06:

```
 k-point     4 :       0.5000    0.5000    0.0000
  band No.  band energies     occupation
    123       3.0402      2.00000
    124       3.1964      2.00000
    125       4.6938      0.00000
    126       4.7564      0.00000
 k-point     6 :       0.0000    0.0000    0.5000
  band No.  band energies     occupation
    123       3.0518      2.00000
    124       3.1447      2.00000
    125       4.6256      0.00000
    126       5.0503      0.00000
```

```
 k-point     4 :       0.5000    0.5000    0.0000
  band No.  band energies     occupation
    123       2.6642      2.00000
    124       2.8267      2.00000
    125       5.0648      0.00000
    126       5.0837      0.00000
 k-point     6 :       0.0000    0.0000    0.5000
  band No.  band energies     occupation
    123       2.6781      2.00000
    124       2.7650      2.00000
    125       4.9653      0.00000
    126       5.3648      0.00000
```

Here the gaps are 4.6256 − 3.1964 = 1.429 eV and 4.9653 − 2.8267 = 2.139 eV, so the hybrid's change is +0.709 eV. HSE06's gaps on the two meshes differ by |2.1385 − 2.1386| = 0.0001 eV.

Heavy atoms' orbitals make up part of the band edges, so r²SCAN was also run with spinors and spin–orbit coupling, self-consistently on a 2×2×1 mesh with the band edges' own points added. Without the coupling it gave edges that are already printed above. These are the edges with it, where each level holds one electron.

```
 k-point     5 :       0.3333    0.3333    0.0000
  band No.  band energies     occupation
    245       3.0340      1.00000
    246       3.0779      1.00000
    247       3.1680      1.00000
    248       3.2021      1.00000
    249       4.7010      0.00000
    250       4.7137      0.00000
    251       4.8645      0.00000
    252       4.8798      0.00000
 k-point     6 :       0.0000    0.0000    0.5000
  band No.  band energies     occupation
    245       3.0562      1.00000
    246       3.0562      1.00000
    247       3.1479      1.00000
    248       3.1479      1.00000
    249       4.6270      0.00000
    250       4.6270      0.00000
    251       5.0479      0.00000
    252       5.0480      0.00000
```

The gap goes from 4.6256 − 3.1964 = 1.429 eV to 4.6270 − 3.2021 = 1.425 eV, a change of -0.004 eV. Added to HSE06's gap, that gives 2.13 eV. The spectrum below leaves the coupling out.

#### Which transitions are allowed

A transition's oscillator strength along an axis is f = ΔE |r|² / (ħ²/2m), with r the dipole between its two states, read from VASP's file WAVEDER. It is added up over degenerate levels, for one spin. ħ²/2m is 3.810 eV Å². Here and below, physical constants are CODATA's. V1 is the highest filled band and C1 the lowest empty one. Here a transition counts as allowed if f reaches 0.05 along some axis, as forbidden if it stays under 0.001, and as weak in between. These are the lowest at the points of the further run, among those from at most the 11 highest filled bands to at most the 7 lowest empty ones, with r²SCAN+rVV10's own energies.

At Γ:

| ΔE (eV) | From | To | r² along x, y, z (Å²) | f along x | f along y | f along z | Kind |
| --- | --- | --- | --- | --- | --- | --- | --- |
| 1.471 | V1 (Se p 53% and S p 37%) | C1 (S p 70% and S s 13%) | 0.0109, 0.0433, 0.0015 | 0.0042 | 0.0167 | 0.0006 | weak |
| 1.600 | V2 (Se p 47% and S p 43%) | C1 (S p 70% and S s 13%) | 0.0672, 0.0516, 0.0145 | 0.0282 | 0.0217 | 0.0061 | weak |
| 1.684 | V3 (Se p 63% and S p 28%) | C1 (S p 70% and S s 13%) | 0.0691, 0.0174, 0.0388 | 0.0306 | 0.0077 | 0.0172 | weak |
| 1.807 | V4 (S p 47% and Se p 42%) | C1 (S p 70% and S s 13%) | 0.0435, 0.0250, 0.0298 | 0.0206 | 0.0118 | 0.0141 | weak |
| 1.893 | V5 (Se p 64% and S p 28%) | C1 (S p 70% and S s 13%) | 0.0187, 0.0002, 0.0432 | 0.0093 | 0.0001 | 0.0215 | weak |
| 1.894 | V1 (Se p 53% and S p 37%) | C2 (S p 45%, Hf d 18% and Se p 17%) | 0.0059, 0.0096, 0.0044 | 0.0029 | 0.0048 | 0.0022 | weak |
| 1.968 | V1 (Se p 53% and S p 37%) | C3 (S p 36%, Se p 29% and Hf d 21%) | 0.1094, 0.0092, 0.1364 | 0.0565 | 0.0048 | 0.0705 | allowed |
| 2.023 | V2 (Se p 47% and S p 43%) | C2 (S p 45%, Hf d 18% and Se p 17%) | 0.0040, 0.0867, 0.0569 | 0.0021 | 0.0461 | 0.0302 | weak |
| 2.070 | V6 (Se p 44% and S p 43%) | C1 (S p 70% and S s 13%) | 0.0485, 0.0109, 0.0007 | 0.0264 | 0.0059 | 0.0004 | weak |
| 2.082 | V1 (Se p 53% and S p 37%) | C4 (S p 49% and Se p 26%) | 0.0497, 0.0155, 0.0006 | 0.0271 | 0.0085 | 0.0003 | weak |
| 2.093 | V1 (Se p 53% and S p 37%) | C5 (Se p 47%, S p 25% and Hf d 11%) | 0.0107, 0.0059, 0.1024 | 0.0059 | 0.0033 | 0.0563 | allowed |
| 2.098 | V2 (Se p 47% and S p 43%) | C3 (S p 36%, Se p 29% and Hf d 21%) | 0.0045, 0.0464, 0.1239 | 0.0025 | 0.0256 | 0.0682 | allowed |

At (0.333, 0.333, 0):

| ΔE (eV) | From | To | r² along x, y, z (Å²) | f along x | f along y | f along z | Kind |
| --- | --- | --- | --- | --- | --- | --- | --- |
| 1.516 | V1 (Se p 55% and S p 34%) | C1 (S p 69% and S s 16%) | 0.0155, 0.0105, 0.0581 | 0.0062 | 0.0042 | 0.0231 | weak |
| 1.644 | V2 (Se p 59% and S p 33%) | C1 (S p 69% and S s 16%) | 0.0212, 0.0459, 0.0646 | 0.0092 | 0.0198 | 0.0279 | weak |
| 1.680 | V1 (Se p 55% and S p 34%) | C2 (S p 67% and S s 18%) | 0.0241, 0.0163, 0.0073 | 0.0106 | 0.0072 | 0.0032 | weak |
| 1.775 | V3 (Se p 50% and S p 41%) | C1 (S p 69% and S s 16%) | 0.0410, 0.0227, 0.0493 | 0.0191 | 0.0106 | 0.0230 | weak |
| 1.809 | V2 (Se p 59% and S p 33%) | C2 (S p 67% and S s 18%) | 0.0132, 0.0002, 0.0239 | 0.0063 | 0.0001 | 0.0113 | weak |
| 1.828 | V4 (Se p 47% and S p 42%) | C1 (S p 69% and S s 16%) | 0.0426, 0.0187, 0.0812 | 0.0204 | 0.0090 | 0.0390 | weak |
| 1.917 | V1 (Se p 55% and S p 34%) | C3 (S p 53%, Hf d 18% and Se p 13%) | 0.0125, 0.0007, 0.0651 | 0.0063 | 0.0003 | 0.0327 | weak |
| 1.939 | V3 (Se p 50% and S p 41%) | C2 (S p 67% and S s 18%) | 0.0330, 0.0131, 0.0151 | 0.0168 | 0.0067 | 0.0077 | weak |
| 1.974 | V1 (Se p 55% and S p 34%) | C4 (Se p 43%, S p 28% and Hf d 11%) | 0.0916, 0.0149, 0.0866 | 0.0475 | 0.0077 | 0.0449 | weak |
| 1.992 | V4 (Se p 47% and S p 42%) | C2 (S p 67% and S s 18%) | 0.0146, 0.0150, 0.0074 | 0.0076 | 0.0079 | 0.0039 | weak |
| 2.036 | V5 (Se p 44% and S p 43%) | C1 (S p 69% and S s 16%) | 0.0005, 0.0161, 0.0272 | 0.0003 | 0.0086 | 0.0145 | weak |
| 2.046 | V2 (Se p 59% and S p 33%) | C3 (S p 53%, Hf d 18% and Se p 13%) | 0.0445, 0.0736, 0.0663 | 0.0239 | 0.0395 | 0.0356 | weak |

At (0, 0, 0.5):

| ΔE (eV) | From | To | r² along x, y, z (Å²) | f along x | f along y | f along z | Kind |
| --- | --- | --- | --- | --- | --- | --- | --- |
| 1.475 | V1 (Se p 52% and S p 38%) | C1 (S p 69% and S s 14%) | 0.0121, 0.0015, 0.0133 | 0.0047 | 0.0006 | 0.0052 | weak |
| 1.566 | V2 (S p 46% and Se p 43%) | C1 (S p 69% and S s 14%) | 0.0743, 0.0009, 0.0352 | 0.0305 | 0.0004 | 0.0145 | weak |
| 1.629 | V3 (Se p 64% and S p 30%) | C1 (S p 69% and S s 14%) | 0.0051, 0.0754, 0.1151 | 0.0022 | 0.0322 | 0.0492 | weak |
| 1.710 | V4 (Se p 52% and S p 38%) | C1 (S p 69% and S s 14%) | 0.0954, 0.0284, 0.1793 | 0.0428 | 0.0127 | 0.0805 | allowed |
| 1.897 | V1 (Se p 52% and S p 38%) | C2 (S p 40%, Se p 23% and Hf d 20%) | 0.0225, 0.0169, 0.0414 | 0.0112 | 0.0084 | 0.0206 | weak |
| 1.901 | V5 (Se p 57% and S p 32%) | C1 (S p 69% and S s 14%) | 0.0004, 0.0496, 0.0219 | 0.0002 | 0.0247 | 0.0109 | weak |
| 1.988 | V2 (S p 46% and Se p 43%) | C2 (S p 40%, Se p 23% and Hf d 20%) | 0.0340, 0.0734, 0.2136 | 0.0177 | 0.0383 | 0.1114 | allowed |
| 2.051 | V3 (Se p 64% and S p 30%) | C2 (S p 40%, Se p 23% and Hf d 20%) | 0.0124, 0.0012, 0.0121 | 0.0067 | 0.0006 | 0.0065 | weak |
| 2.052 | V1 (Se p 52% and S p 38%) | C3 (S p 43%, Hf d 26% and Se p 19%) | 0.0042, 0.0212, 0.0323 | 0.0023 | 0.0114 | 0.0174 | weak |
| 2.091 | V6 (Se p 60% and S p 31%) | C1 (S p 69% and S s 14%) | 0.0077, 0.0095, 0.0558 | 0.0043 | 0.0052 | 0.0306 | weak |
| 2.105 | V1 (Se p 52% and S p 38%) | C4 (S p 59%, Se p 16% and S s 13%) | 0.0119, 0.0079, 0.0136 | 0.0066 | 0.0044 | 0.0075 | weak |
| 2.118 | V7 (S p 54%, Se p 30% and Hf d 10%) | C1 (S p 69% and S s 14%) | 0.0090, 0.0227, 0.0505 | 0.0050 | 0.0126 | 0.0281 | weak |

The lowest transition, at Γ, goes from Se p 53% and S p 37% to S p 70% and S s 13%. It is weak, with f = 0.017 along y. The lowest allowed one at the points listed lies 0.239 eV higher, at (0, 0, 0.5).

#### The spectrum

These are rows of VASP's imaginary part, every 0.1 eV and then every 0.5, on the 4×4×2 mesh, from just under the gap, before any shift.

```
  frequency dependent IMAGINARY DIELECTRIC FUNCTION (independent particle, no local field effects) density-density
     E(ev)      X         Y         Z        XY        YZ        ZX
    1.200000    0.000000    0.000000    0.000000    0.000000    0.000000    0.000000
    1.300000    0.000000    0.000000    0.000000    0.000000    0.000000    0.000000
    1.400000    0.000000    0.000000    0.000000    0.000000    0.000000    0.000000
    1.500000    0.255544    0.099961    0.221193    0.025000    0.037855   -0.014283
    1.600000    0.137508    0.104912    0.208675    0.056697    0.066822    0.092004
    1.700000    0.250997    0.279772    0.385494    0.054695    0.172652   -0.040146
    1.800000    0.476514    0.473300    1.229584    0.091921    0.094122   -0.213880
    1.900000    0.315845    0.255117    0.904665   -0.059506    0.100759   -0.193959
    2.000000    0.893076    1.380057    2.817008    0.107173    0.539068   -0.063565
    2.100000    1.721286    1.902566    2.837517   -0.119144    0.858863   -0.311821
    2.200000    1.249188    1.531976    1.547000    0.151038    0.190445   -0.158945
    2.300000    2.323725    3.088170    2.990734    0.023171    0.541508   -0.205158
    2.400000    2.382050    2.833544    1.757005    0.312611    0.472107   -0.206446
    2.500000    3.976251    3.872194    3.145141   -0.115177    0.810167   -0.932061
    2.600000    3.976927    5.172740    3.556526   -0.255350    0.181776   -0.890114
    2.700000    3.582496    4.005827    3.529869    0.516644   -0.318882   -1.143386
    2.800000    3.430223    4.242983    4.048991    0.260527   -0.195404   -0.737411
    2.900000    4.442578    4.852577    4.432586    0.322284    0.027824   -0.955870
    3.000000    5.446810    5.777457    5.758867    0.089931    0.140873   -1.221188
    3.100000    5.656443    5.278599    5.333714    0.070902    0.638540   -0.893412
    3.200000    5.461087    4.992191    4.884411    0.266285    0.562370   -0.760158
    3.300000    8.050231    5.990763    5.849698   -0.242865    0.796706   -1.171493
    3.400000    5.617594    6.730493    5.120281   -0.464488    0.458824   -1.211644
    3.500000    5.630964    5.784711    4.830647   -0.226117    0.289690   -0.904413
    3.600000    5.901176    6.401128    5.192460   -0.173701   -0.000179   -1.325144
    3.700000    5.988987    5.821502    6.001381   -0.097605    0.306262   -0.632455
    3.800000    6.376171    6.074720    6.371996   -0.569988    0.519940   -1.087584
    3.900000    5.985963    5.899689    5.893956   -0.198417    0.157912   -1.353973
    4.000000    5.588105    5.721809    5.644491   -0.318293   -0.152737   -0.659404
    4.100000    5.970409    6.619730    5.990270   -0.121361    0.072896   -0.874998
    4.200000    5.611674    6.518240    6.638698    0.048824   -0.169792   -0.720372
    4.300000    6.088227    6.532070    5.360810    0.405759   -0.081209   -1.031137
    4.400000    5.369279    6.673657    5.192553   -0.039455   -0.090034   -1.305417
    4.500000    4.567209    6.719770    5.345187    0.212751   -0.131868   -1.012658
    4.600000    4.708900    6.475888    4.836011    0.573287   -0.139328   -1.124431
    4.700000    4.972165    6.830948    6.119514    0.462497    0.100047   -1.205648
    4.800000    4.486719    6.858973    6.049155    0.251649   -0.110966   -0.950821
    4.900000    4.411706    5.934104    5.457924   -0.096984   -0.014776   -0.690224
    5.000000    4.778740    5.307592    5.226983   -0.424784   -0.081347   -0.494615
    5.100000    4.567097    4.724816    5.363055   -0.290360   -0.011781   -0.642426
    5.200000    5.027006    5.348070    6.086818   -0.124549   -0.099654   -0.702799
    5.300000    5.969752    5.720998    5.887521   -0.360694    0.107291   -0.990224
    5.400000    5.057623    5.501846    5.348839    0.004999    0.479871   -0.864320
    5.500000    4.981638    4.665294    5.303307    0.413951    0.237673   -1.088199
    5.600000    4.919154    4.852099    4.820455    0.385122    0.370039   -0.878458
    5.700000    5.748465    5.678403    6.163030   -0.079112    0.190573   -0.910759
    5.800000    5.673515    5.939393    6.368852    0.372136   -0.261842   -0.769792
    5.900000    6.139061    5.745388    6.063031    0.219025   -0.327749   -0.530066
    6.000000    5.344934    5.066678    5.842754    0.179903   -0.392260   -0.607335
    6.100000    7.061627    6.854488    6.839022    0.172607   -0.154579   -0.669146
    6.200000    6.719638    6.107334    6.202160   -0.585712   -0.012548   -0.281271
    6.300000    6.268506    6.179127    5.758025   -0.520497    0.319496   -0.644984
    6.400000    6.141202    6.094064    5.467787   -0.110381    0.082882   -0.432925
    6.500000    5.639243    6.107985    5.113861   -0.207957    0.057741   -0.373464
    6.600000    5.980372    5.802441    5.053559   -0.475677   -0.116160   -0.036861
    6.700000    6.633992    6.672509    6.546899   -0.126101   -0.385605    0.209164
    6.800000    6.560413    6.153563    6.211249   -0.516608   -0.329833    0.446829
    6.900000    5.674877    6.168881    6.282944   -0.470934   -0.493815    0.081149
    7.000000    5.882387    6.277121    6.113553   -0.129918   -0.554930    0.010972
    7.100000    5.135397    5.646557    5.644421   -0.193759   -0.263029    0.040425
    7.200000    4.975352    4.928902    4.782815   -0.279402   -0.245430    0.097294
    7.300000    5.534678    4.692250    5.016679   -0.180653   -0.483955   -0.105641
    7.400000    5.320801    5.298737    4.915163    0.059913   -0.301801    0.069343
    7.500000    5.743686    5.229848    5.495066    0.137143   -0.156485    0.091785
    7.600000    4.801767    5.084069    4.758309   -0.119872   -0.273197    0.030221
    7.700000    5.294998    5.874058    4.691258    0.238261   -0.342265   -0.141524
    7.800000    5.641161    6.449332    5.004775    0.043377    0.263704    0.063430
    7.900000    5.359289    6.331896    5.114048    0.064912    0.155584   -0.024298
    8.000000    5.706100    5.937837    5.058583    0.161531    0.382406    0.130796
    8.100000    5.332181    5.507953    4.859675   -0.033055    0.277086   -0.062468
    8.200000    5.155228    5.126560    4.723490    0.011267    0.135136   -0.107711
    8.300000    4.724415    4.853370    4.309160    0.129495    0.207264   -0.105632
    8.400000    5.388501    5.201388    4.831938    0.336155    0.157760   -0.435398
    8.500000    6.061124    5.455820    5.098968    0.508717    0.260713   -0.521407
    8.600000    5.891236    5.520723    7.284963    0.283172    0.345826   -0.701254
    8.700000    5.500605    5.275010    5.505197    0.353378    0.351427   -0.114013
    8.800000    5.383039    5.118229    4.766659    0.472163    0.298768   -0.046460
    8.900000    5.432388    5.066873    4.504029    0.306886    0.271483    0.185042
    9.000000    5.296669    4.904367    4.875745    0.258349   -0.022089   -0.053619
    9.100000    4.883580    4.459086    4.525381    0.328282    0.212481    0.187289
    9.200000    5.258563    4.917893    4.670276    0.289039    0.019799   -0.176077
    9.300000    4.867594    4.926536    4.387503    0.050053    0.085317    0.107101
    9.400000    4.887438    4.895591    4.226809   -0.150163    0.029242    0.088578
    9.500000    4.495685    4.724132    4.917387    0.001462    0.218566    0.167216
    9.600000    4.481238    4.345963    4.724334   -0.122098    0.166645    0.017092
    9.700000    4.471477    4.262426    4.384029    0.149747    0.032180    0.129899
    9.800000    3.995463    4.142874    4.050846    0.187690    0.149027    0.217468
    9.900000    4.318456    4.162282    3.748517    0.282101    0.030930    0.266541
   10.000000    3.733806    3.794129    3.363673   -0.027003    0.161498    0.208553
   10.100000    3.847692    3.609747    3.698295   -0.184396    0.095711    0.134346
   10.200000    3.461229    3.680075    3.783707    0.066555    0.152308    0.345925
   10.300000    3.807420    4.140386    3.943703    0.163562    0.072804    0.346568
   10.400000    3.512869    3.223081    3.282757    0.081986    0.133395    0.273901
   10.500000    3.464405    3.539466    3.661945   -0.024012   -0.085307    0.270817
   10.600000    3.148778    3.122607    3.432867    0.019829   -0.063405    0.143138
   10.700000    3.371307    3.147950    3.181834    0.140741   -0.017220    0.008151
   10.800000    3.030642    3.090454    3.059776    0.087696   -0.109543    0.139440
   10.900000    3.203739    3.155218    3.145359    0.001855   -0.079010    0.227353
   11.000000    2.951376    3.181315    3.074603   -0.068108   -0.141256    0.223191
   11.100000    2.973109    2.743742    2.910583   -0.052964   -0.048901    0.209123
   11.200000    3.182143    3.078577    2.864694    0.090108    0.058569    0.316188
   11.300000    2.752707    2.543688    2.753363   -0.071498    0.004244    0.090373
   11.400000    2.948473    2.603010    2.723557   -0.031419   -0.092851    0.256882
   11.500000    2.458576    2.507872    2.485376   -0.115003   -0.144721    0.110597
   12.000000    2.403503    2.438160    2.588329   -0.116861   -0.047879    0.243238
   12.500000    2.092987    1.934624    2.137146   -0.056096   -0.067205    0.230761
   13.000000    1.850414    1.765026    1.845808   -0.011710   -0.043815    0.115195
   13.500000    1.645112    1.634097    1.788089   -0.005358    0.056659    0.161605
   14.000000    1.442682    1.309332    1.557983    0.009261   -0.028678    0.163458
   14.500000    1.221988    1.156823    1.328075    0.027934   -0.032562    0.125695
   15.000000    0.988902    0.895732    1.155155   -0.035582    0.010333    0.097414
   15.500000    0.870041    0.801729    0.953837   -0.039108   -0.012536    0.066383
   16.000000    0.751485    0.695117    0.778874   -0.023946   -0.001864    0.070376
   16.500000    0.581549    0.563792    0.648463    0.017384    0.013288    0.048411
   17.000000    0.538193    0.504745    0.579018    0.018973   -0.000806    0.042427
   17.500000    0.450518    0.429130    0.495706   -0.002710    0.002079    0.029649
   18.000000    0.390909    0.395562    0.437000   -0.009085   -0.002755    0.019899
   18.500000    0.366712    0.372947    0.381234    0.009436   -0.011396    0.026864
   19.000000    0.290966    0.319308    0.334891   -0.009803    0.003965    0.012112
   19.500000    0.294786    0.292354    0.299039   -0.008143   -0.001358    0.018706
   20.000000    0.258412    0.243820    0.273704    0.005978    0.003888    0.002758
   20.500000    0.235281    0.220612    0.242469    0.000734    0.007432    0.004724
   21.000000    0.195551    0.185155    0.211986    0.002029   -0.002182    0.009186
   21.500000    0.170756    0.178591    0.174239   -0.001385   -0.003059    0.003858
```

Every transition under 30 eV was moved up by the 0.716 eV that brings the gap to HSE06's, with its dipole kept, and ε₁ was found again. That takes the mean static permittivity from 6.99 to 6.21, with principal values from 5.67 to 6.62.

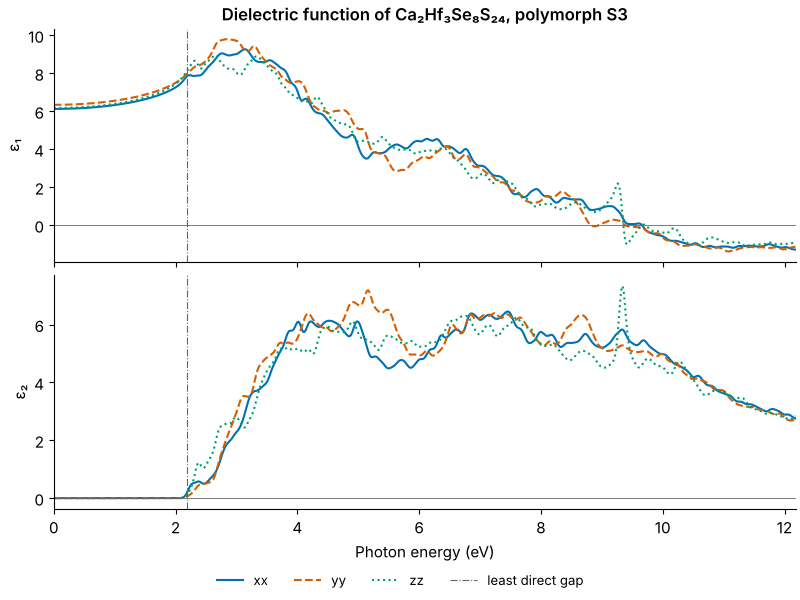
The real (top) and imaginary (bottom) diagonal parts of the dielectric tensor from independent transitions in r²SCAN+rVV10, moved up by 0.72 eV to HSE06's gap, smoothed by 0.05 eV.

The table gives the tensor that results, in the axes above, each value as a mean over 0.02 eV. The complex index is n + ik = √ε, the absorption coefficient is α = 4πk/λ, and the reflectance face on is |(√ε − 1)/(√ε + 1)|². In the table n, k and α are those of the mean of the tensor's diagonal, and R is the mean over its three principal polarisations.

| Energy (eV) | ε₁ xx | ε₁ yy | ε₁ zz | ε₁ xy | ε₁ xz | ε₁ yz | ε₂ xx | ε₂ yy | ε₂ zz | ε₂ xy | ε₂ xz | ε₂ yz | n | k | α (1/µm) | R (%) |
| --- | --- | --- | --- | --- | --- | --- | --- | --- | --- | --- | --- | --- | --- | --- | --- | --- |
| 0.0 | 6.12 | 6.34 | 6.17 | 0.02 | -0.45 | 0.13 | 0.00 | 0.00 | 0.00 | 0.00 | 0.00 | 0.00 | 2.491 | 0.000 | 0.00 | 18.2 |
| 0.5 | 6.17 | 6.39 | 6.22 | 0.02 | -0.46 | 0.14 | 0.00 | 0.00 | 0.00 | 0.00 | 0.00 | 0.00 | 2.501 | 0.000 | 0.00 | 18.4 |
| 1.0 | 6.32 | 6.55 | 6.38 | 0.02 | -0.48 | 0.15 | 0.00 | 0.00 | 0.00 | 0.00 | 0.00 | 0.00 | 2.534 | 0.000 | 0.00 | 18.8 |
| 1.2 | 6.42 | 6.66 | 6.49 | 0.03 | -0.50 | 0.16 | 0.00 | 0.00 | 0.00 | 0.00 | 0.00 | 0.00 | 2.554 | 0.000 | 0.00 | 19.1 |
| 1.3 | 6.48 | 6.72 | 6.56 | 0.03 | -0.51 | 0.16 | 0.00 | 0.00 | 0.00 | 0.00 | 0.00 | 0.00 | 2.566 | 0.000 | 0.00 | 19.3 |
| 1.4 | 6.55 | 6.79 | 6.63 | 0.03 | -0.52 | 0.17 | 0.00 | 0.00 | 0.00 | 0.00 | 0.00 | 0.00 | 2.580 | 0.000 | 0.00 | 19.5 |
| 1.5 | 6.63 | 6.87 | 6.72 | 0.03 | -0.53 | 0.18 | 0.00 | 0.00 | 0.00 | 0.00 | 0.00 | 0.00 | 2.596 | 0.000 | 0.00 | 19.7 |
| 1.6 | 6.72 | 6.96 | 6.82 | 0.03 | -0.54 | 0.19 | 0.00 | 0.00 | 0.00 | 0.00 | 0.00 | 0.00 | 2.614 | 0.000 | 0.00 | 19.9 |
| 1.7 | 6.82 | 7.07 | 6.93 | 0.04 | -0.56 | 0.20 | 0.00 | 0.00 | 0.00 | 0.00 | 0.00 | 0.00 | 2.634 | 0.000 | 0.00 | 20.2 |
| 1.8 | 6.93 | 7.19 | 7.07 | 0.04 | -0.57 | 0.21 | 0.00 | 0.00 | 0.00 | 0.00 | 0.00 | 0.00 | 2.658 | 0.000 | 0.00 | 20.5 |
| 1.9 | 7.07 | 7.33 | 7.23 | 0.05 | -0.59 | 0.23 | 0.00 | 0.00 | 0.00 | 0.00 | 0.00 | 0.00 | 2.685 | 0.000 | 0.00 | 20.9 |
| 2.0 | 7.25 | 7.49 | 7.43 | 0.06 | -0.61 | 0.25 | 0.00 | 0.00 | 0.00 | 0.00 | 0.00 | 0.00 | 2.719 | 0.000 | 0.00 | 21.3 |
| 2.1 | 7.48 | 7.70 | 7.71 | 0.07 | -0.63 | 0.29 | 0.00 | 0.00 | 0.00 | 0.00 | 0.00 | 0.00 | 2.763 | 0.000 | 0.00 | 21.9 |
| 2.2 | 8.02 | 8.04 | 8.25 | 0.13 | -0.63 | 0.37 | 0.10 | 0.04 | 0.08 | 0.01 | -0.01 | 0.01 | 2.846 | 0.013 | 0.30 | 23.0 |
| 2.3 | 7.56 | 8.29 | 8.56 | 0.09 | -0.74 | 0.39 | 0.37 | 0.11 | 0.40 | 0.05 | 0.12 | 0.08 | 2.853 | 0.052 | 1.21 | 23.1 |
| 2.4 | 7.47 | 8.21 | 7.08 | -0.02 | -1.05 | 0.39 | 0.51 | 0.31 | 0.75 | 0.06 | 0.01 | 0.16 | 2.756 | 0.095 | 2.31 | 21.8 |
| 2.5 | 8.17 | 8.60 | 8.64 | -0.07 | -1.05 | 0.31 | 0.50 | 0.52 | 1.19 | 0.12 | -0.16 | 0.13 | 2.913 | 0.126 | 3.19 | 23.9 |
| 2.6 | 8.35 | 8.90 | 8.55 | 0.09 | -0.52 | 0.43 | 0.95 | 0.66 | 1.52 | -0.33 | -0.62 | 0.31 | 2.938 | 0.178 | 4.68 | 24.4 |
| 2.7 | 8.82 | 9.73 | 8.84 | 0.29 | -0.65 | 0.70 | 1.06 | 1.47 | 2.98 | 0.02 | -0.09 | 0.54 | 3.037 | 0.302 | 8.28 | 25.9 |
| 2.8 | 8.91 | 9.78 | 8.57 | -0.17 | -1.47 | 0.52 | 1.78 | 1.66 | 2.36 | 0.10 | -0.07 | 0.57 | 3.031 | 0.319 | 9.05 | 25.7 |
| 2.9 | 8.56 | 9.33 | 7.89 | -0.08 | -0.64 | 0.07 | 2.05 | 2.49 | 2.44 | 0.13 | -0.58 | 0.43 | 2.958 | 0.394 | 11.57 | 25.2 |
| 3.0 | 8.78 | 9.51 | 7.74 | 0.24 | -1.09 | -0.07 | 2.25 | 2.75 | 2.84 | 0.07 | -0.15 | 0.60 | 2.978 | 0.438 | 13.33 | 25.6 |
| 3.1 | 8.99 | 8.65 | 7.37 | -0.18 | -1.12 | -0.71 | 2.55 | 3.68 | 2.34 | 0.71 | -0.21 | 0.77 | 2.928 | 0.488 | 15.32 | 25.3 |
| 3.2 | 9.21 | 9.08 | 8.56 | -0.23 | -1.17 | -0.27 | 3.62 | 3.59 | 3.04 | 0.13 | -0.77 | 0.61 | 3.044 | 0.561 | 18.19 | 26.9 |
| 3.3 | 8.58 | 9.89 | 8.97 | -0.21 | -1.28 | -0.38 | 4.10 | 4.73 | 3.38 | 0.03 | -0.68 | 0.12 | 3.095 | 0.658 | 22.01 | 27.9 |
| 3.4 | 8.45 | 8.46 | 8.25 | 0.03 | -0.76 | -0.33 | 3.97 | 4.77 | 4.22 | 0.50 | -1.31 | -0.21 | 2.985 | 0.723 | 24.92 | 27.1 |
| 3.5 | 8.38 | 8.11 | 8.11 | -0.15 | -0.74 | 0.05 | 3.83 | 4.87 | 4.41 | 0.27 | -0.69 | -0.09 | 2.957 | 0.738 | 26.18 | 27.0 |
| 3.6 | 8.40 | 8.10 | 7.82 | -0.10 | -0.90 | 0.22 | 4.57 | 5.22 | 4.70 | 0.19 | -0.96 | 0.12 | 2.961 | 0.815 | 29.74 | 27.5 |
| 3.7 | 8.49 | 8.18 | 7.86 | -0.30 | -0.39 | 0.41 | 5.11 | 5.65 | 5.55 | 0.14 | -1.32 | 0.10 | 2.999 | 0.906 | 33.99 | 28.6 |
| 3.8 | 8.53 | 7.93 | 7.69 | -0.63 | -0.47 | 0.27 | 5.21 | 5.03 | 4.94 | 0.26 | -0.78 | 0.53 | 2.963 | 0.853 | 32.86 | 27.8 |
| 3.9 | 7.37 | 7.51 | 6.96 | -0.04 | -0.37 | -0.13 | 5.47 | 4.87 | 4.67 | 0.14 | -0.81 | 0.54 | 2.839 | 0.882 | 34.86 | 26.8 |
| 4.0 | 8.09 | 7.92 | 7.09 | -0.64 | -0.77 | -0.12 | 6.54 | 5.23 | 5.03 | -0.11 | -0.90 | 0.64 | 2.934 | 0.954 | 38.69 | 28.3 |
| 4.1 | 6.68 | 7.57 | 6.47 | -0.07 | -0.61 | -0.20 | 5.51 | 6.37 | 4.97 | -0.56 | -1.18 | 0.45 | 2.812 | 0.999 | 41.50 | 27.4 |
| 4.2 | 6.08 | 6.12 | 5.92 | -0.25 | -0.03 | -0.37 | 6.88 | 6.87 | 5.76 | -0.15 | -1.59 | 0.56 | 2.731 | 1.191 | 50.70 | 28.7 |
| 4.3 | 5.81 | 6.29 | 7.02 | -0.21 | -0.43 | -0.36 | 6.04 | 5.97 | 4.67 | -0.14 | -1.18 | -0.04 | 2.723 | 1.021 | 44.49 | 26.9 |
| 4.4 | 5.91 | 6.01 | 6.31 | 0.07 | 0.27 | -0.10 | 5.77 | 5.67 | 5.82 | -0.22 | -1.07 | 0.12 | 2.688 | 1.071 | 47.74 | 27.2 |
| 4.5 | 5.62 | 5.88 | 5.93 | -0.06 | -0.04 | -0.37 | 6.16 | 6.21 | 6.28 | -0.56 | -1.13 | 0.51 | 2.676 | 1.161 | 52.96 | 28.0 |
| 4.6 | 4.97 | 6.12 | 5.65 | 0.29 | 0.12 | -0.54 | 6.27 | 5.94 | 5.77 | -0.15 | -1.47 | 0.10 | 2.624 | 1.143 | 53.27 | 27.4 |
| 4.7 | 4.55 | 5.98 | 5.45 | 0.02 | 0.35 | -0.32 | 5.93 | 5.74 | 5.76 | -0.29 | -0.79 | -0.19 | 2.569 | 1.130 | 53.83 | 26.8 |
| 4.8 | 4.64 | 6.17 | 5.43 | 0.37 | -0.09 | -0.19 | 5.80 | 6.33 | 5.84 | -0.38 | -0.81 | 0.06 | 2.597 | 1.154 | 56.12 | 27.2 |
| 4.9 | 4.90 | 5.18 | 5.03 | 0.61 | -0.08 | -0.39 | 5.42 | 6.86 | 6.59 | -0.15 | -0.75 | -0.11 | 2.559 | 1.229 | 61.05 | 27.8 |
| 5.0 | 3.97 | 5.02 | 4.35 | 0.24 | -0.19 | -0.29 | 6.15 | 6.43 | 5.47 | 0.32 | -1.11 | -0.04 | 2.442 | 1.232 | 62.43 | 26.8 |
| 5.1 | 3.63 | 5.43 | 4.45 | 0.25 | 0.13 | -0.10 | 5.64 | 6.92 | 5.54 | -0.10 | -1.51 | -0.09 | 2.453 | 1.230 | 63.59 | 26.8 |
| 5.2 | 3.73 | 3.65 | 4.31 | 0.30 | 0.00 | -0.25 | 4.49 | 6.67 | 5.21 | 0.14 | -0.79 | -0.03 | 2.302 | 1.185 | 62.47 | 25.1 |
| 5.3 | 3.70 | 3.99 | 4.11 | 0.23 | 0.34 | 0.08 | 5.13 | 6.81 | 5.36 | 0.48 | -1.35 | -0.26 | 2.336 | 1.234 | 66.30 | 26.0 |
| 5.4 | 3.92 | 4.05 | 5.12 | -0.17 | 0.07 | -0.07 | 4.82 | 6.21 | 5.57 | 0.41 | -1.06 | 0.11 | 2.388 | 1.159 | 63.41 | 25.5 |
| 5.5 | 4.17 | 3.36 | 4.49 | -0.56 | 0.62 | 0.04 | 4.30 | 6.84 | 5.70 | 0.33 | -0.99 | -0.10 | 2.335 | 1.202 | 67.00 | 26.0 |
| 5.6 | 4.27 | 2.71 | 4.16 | -0.30 | 0.48 | -0.14 | 4.32 | 6.11 | 5.66 | -0.14 | -0.74 | 0.12 | 2.262 | 1.186 | 67.29 | 25.3 |
| 5.7 | 4.14 | 2.94 | 3.95 | -0.18 | 0.44 | -0.16 | 4.78 | 5.57 | 5.29 | -0.50 | -0.59 | -0.03 | 2.242 | 1.163 | 67.16 | 24.6 |
| 5.8 | 3.92 | 2.73 | 3.95 | 0.10 | 0.39 | 0.13 | 4.60 | 4.89 | 5.24 | -0.29 | -0.69 | -0.12 | 2.188 | 1.121 | 65.93 | 23.6 |
| 5.9 | 4.60 | 3.45 | 3.92 | -0.03 | 0.21 | -0.03 | 4.62 | 4.96 | 5.65 | -0.11 | -0.60 | 0.09 | 2.285 | 1.111 | 66.41 | 24.1 |
| 6.0 | 4.85 | 3.74 | 4.22 | 0.26 | 0.23 | -0.10 | 5.19 | 5.12 | 5.27 | -0.38 | -0.76 | 0.11 | 2.345 | 1.108 | 67.39 | 24.6 |
| 6.1 | 4.66 | 3.81 | 3.86 | 0.50 | 0.09 | -0.13 | 5.19 | 5.75 | 5.58 | -0.15 | -0.89 | 0.46 | 2.343 | 1.175 | 72.64 | 25.4 |
| 6.2 | 4.11 | 3.36 | 3.69 | 0.18 | 0.31 | -0.18 | 5.30 | 4.85 | 5.84 | 0.31 | -1.20 | 0.12 | 2.260 | 1.179 | 74.08 | 24.7 |
| 6.3 | 4.64 | 3.76 | 3.69 | 0.26 | 0.66 | -0.16 | 4.93 | 4.93 | 5.26 | 0.31 | -0.92 | 0.18 | 2.290 | 1.101 | 70.28 | 24.1 |
| 6.4 | 4.02 | 4.16 | 4.18 | -0.32 | 0.68 | -0.13 | 5.32 | 5.43 | 5.93 | 0.04 | -0.72 | 0.06 | 2.350 | 1.183 | 76.73 | 25.7 |
| 6.5 | 4.08 | 4.14 | 3.72 | 0.04 | 0.81 | -0.37 | 5.99 | 6.34 | 6.66 | 0.40 | -0.74 | -0.21 | 2.393 | 1.322 | 87.10 | 28.0 |
| 6.6 | 3.99 | 3.20 | 3.30 | -0.13 | 0.69 | -0.40 | 6.10 | 5.83 | 6.52 | 0.17 | -0.60 | -0.28 | 2.299 | 1.338 | 89.52 | 27.6 |
| 6.7 | 3.57 | 3.15 | 2.75 | -0.42 | 0.64 | -0.10 | 5.51 | 5.61 | 6.51 | 0.19 | -0.45 | -0.45 | 2.216 | 1.325 | 90.00 | 26.9 |
| 6.8 | 4.38 | 3.96 | 2.87 | -0.66 | 0.79 | 0.13 | 6.33 | 6.37 | 6.38 | 0.20 | -0.45 | -0.17 | 2.357 | 1.349 | 92.98 | 28.4 |
| 6.9 | 3.65 | 3.02 | 2.66 | -0.62 | 0.66 | -0.30 | 6.27 | 6.02 | 5.89 | -0.53 | -0.19 | 0.19 | 2.227 | 1.360 | 95.14 | 27.5 |
| 7.0 | 3.29 | 3.11 | 2.75 | -0.22 | 0.71 | 0.12 | 6.12 | 6.38 | 5.87 | -0.46 | -0.51 | 0.17 | 2.224 | 1.376 | 97.64 | 27.7 |
| 7.1 | 2.88 | 2.59 | 2.32 | 0.00 | 0.87 | -0.46 | 6.50 | 6.50 | 6.27 | -0.05 | -0.50 | 0.20 | 2.182 | 1.471 | 105.87 | 29.2 |
| 7.2 | 2.22 | 2.59 | 1.73 | -0.23 | 0.93 | -0.36 | 6.24 | 6.24 | 5.80 | -0.08 | -0.31 | -0.01 | 2.079 | 1.465 | 106.89 | 28.8 |
| 7.3 | 2.52 | 1.99 | 2.32 | -0.20 | 1.00 | -0.40 | 5.85 | 5.99 | 5.08 | -0.46 | 0.05 | -0.17 | 2.045 | 1.379 | 102.06 | 27.1 |
| 7.4 | 2.54 | 2.57 | 2.62 | -0.05 | 0.80 | -0.34 | 6.26 | 6.08 | 5.68 | -0.17 | 0.18 | -0.38 | 2.134 | 1.407 | 105.55 | 27.8 |
| 7.5 | 1.80 | 1.82 | 2.39 | -0.09 | 0.66 | -0.37 | 6.84 | 6.51 | 6.15 | -0.54 | 0.44 | -0.23 | 2.098 | 1.550 | 117.79 | 30.1 |
| 7.6 | 1.60 | 1.84 | 1.71 | 0.17 | 0.16 | -0.01 | 5.65 | 5.96 | 6.27 | -0.50 | 0.24 | -0.55 | 1.990 | 1.498 | 115.39 | 28.7 |
| 7.7 | 1.47 | 1.32 | 1.49 | 0.46 | 0.43 | -0.10 | 5.99 | 6.32 | 5.95 | -0.43 | -0.04 | -0.42 | 1.960 | 1.554 | 121.25 | 29.9 |
| 7.8 | 1.69 | 1.18 | 1.31 | 0.38 | 0.47 | 0.16 | 5.20 | 5.90 | 5.90 | -0.24 | 0.04 | -0.29 | 1.901 | 1.490 | 117.79 | 28.6 |
| 7.9 | 1.67 | 0.87 | 0.58 | 0.44 | 0.55 | 0.13 | 5.20 | 5.40 | 5.27 | -0.36 | 0.07 | -0.33 | 1.793 | 1.476 | 118.15 | 28.4 |
| 8.0 | 1.38 | 0.89 | 0.85 | 0.26 | 0.24 | 0.06 | 6.00 | 5.20 | 5.24 | -0.01 | 0.14 | -0.46 | 1.819 | 1.506 | 122.11 | 28.8 |
| 8.1 | 1.46 | 1.61 | 1.00 | 0.58 | 0.39 | 0.54 | 5.29 | 5.05 | 5.03 | 0.01 | -0.04 | -0.35 | 1.824 | 1.404 | 115.26 | 27.0 |
| 8.2 | 1.31 | 1.37 | 1.10 | 0.16 | 0.20 | 0.31 | 5.67 | 5.24 | 5.35 | 0.21 | 0.17 | -0.18 | 1.847 | 1.467 | 121.96 | 28.0 |
| 8.3 | 1.14 | 1.67 | 0.77 | 0.22 | 0.29 | 0.28 | 5.13 | 5.35 | 5.18 | -0.16 | 0.03 | -0.27 | 1.810 | 1.442 | 121.33 | 27.6 |
| 8.4 | 1.48 | 1.78 | 0.91 | 0.43 | 0.14 | 0.57 | 5.21 | 5.62 | 4.63 | 0.15 | -0.17 | -0.40 | 1.835 | 1.405 | 119.60 | 26.8 |
| 8.5 | 1.50 | 1.73 | 1.37 | 0.16 | 0.43 | 0.77 | 5.30 | 5.95 | 4.66 | 0.14 | -0.05 | 0.07 | 1.879 | 1.412 | 121.64 | 27.1 |
| 8.6 | 1.32 | 1.18 | 1.26 | 0.11 | 0.49 | 0.59 | 5.50 | 6.28 | 5.05 | 0.07 | -0.22 | 0.08 | 1.871 | 1.499 | 130.70 | 28.7 |
| 8.7 | 1.29 | 0.38 | 0.87 | 0.28 | 0.33 | 0.33 | 5.95 | 6.59 | 5.33 | -0.13 | 0.11 | 0.34 | 1.852 | 1.607 | 141.72 | 30.9 |
| 8.8 | 0.67 | -0.33 | 0.72 | 0.28 | 0.24 | 0.15 | 5.29 | 5.77 | 4.90 | -0.05 | -0.05 | 0.29 | 1.686 | 1.577 | 140.67 | 30.5 |
| 8.9 | 0.78 | -0.28 | 0.59 | 0.46 | 0.06 | 0.04 | 5.11 | 5.41 | 4.78 | -0.05 | 0.03 | 0.19 | 1.655 | 1.540 | 138.95 | 29.9 |
| 9.0 | 0.74 | 0.03 | 0.87 | 0.53 | 0.08 | -0.04 | 5.09 | 5.22 | 4.50 | 0.10 | -0.05 | 0.29 | 1.660 | 1.487 | 135.61 | 28.6 |
| 9.1 | 1.07 | 0.38 | 1.41 | 0.45 | -0.04 | 0.11 | 5.16 | 4.75 | 4.38 | 0.33 | -0.31 | 0.08 | 1.705 | 1.397 | 128.81 | 26.6 |
| 9.2 | 1.33 | 0.53 | 1.81 | 0.42 | 0.15 | -0.01 | 5.60 | 4.98 | 4.71 | 0.40 | -0.50 | 0.24 | 1.798 | 1.417 | 132.11 | 27.0 |
| 9.3 | 1.13 | 0.59 | 4.79 | 0.09 | -0.55 | 0.14 | 5.44 | 5.08 | 5.56 | 0.45 | -0.43 | 0.11 | 1.994 | 1.344 | 126.66 | 27.6 |
| 9.4 | 0.09 | 0.06 | -0.94 | 0.07 | 1.04 | 0.14 | 5.56 | 5.23 | 5.39 | 0.39 | -0.05 | 0.22 | 1.603 | 1.683 | 160.31 | 33.7 |
| 9.5 | 0.12 | -0.05 | -0.50 | -0.04 | 0.72 | 0.03 | 5.25 | 5.01 | 4.68 | 0.42 | -0.01 | 0.25 | 1.555 | 1.601 | 154.14 | 31.8 |
| 9.6 | 0.24 | -0.05 | -0.16 | -0.03 | 0.59 | 0.02 | 5.16 | 5.03 | 4.33 | 0.32 | 0.19 | 0.18 | 1.557 | 1.554 | 151.21 | 30.7 |
| 9.7 | -0.36 | -0.27 | 0.11 | -0.29 | 0.50 | -0.13 | 5.84 | 5.15 | 4.84 | 0.49 | -0.05 | 0.12 | 1.598 | 1.652 | 162.38 | 32.5 |
| 9.8 | -0.46 | -0.63 | -0.38 | -0.12 | 0.47 | -0.14 | 5.11 | 4.80 | 4.79 | 0.32 | 0.15 | 0.30 | 1.489 | 1.646 | 163.47 | 33.1 |
| 9.9 | -0.38 | -0.34 | -0.20 | -0.25 | 0.41 | -0.09 | 5.06 | 4.83 | 4.54 | 0.29 | -0.10 | -0.06 | 1.502 | 1.601 | 160.65 | 31.9 |
| 10.0 | -0.52 | -0.68 | -0.41 | -0.37 | 0.36 | -0.02 | 5.02 | 5.32 | 4.55 | 0.01 | 0.22 | 0.12 | 1.493 | 1.663 | 168.55 | 33.6 |
| 10.1 | -0.80 | -0.68 | -0.46 | -0.23 | 0.44 | 0.12 | 4.85 | 4.71 | 4.32 | -0.12 | 0.05 | -0.03 | 1.419 | 1.631 | 166.98 | 33.4 |
| 10.2 | -0.89 | -0.87 | 0.07 | -0.13 | 0.48 | -0.03 | 4.55 | 4.66 | 4.53 | 0.03 | 0.15 | 0.28 | 1.424 | 1.609 | 166.32 | 33.0 |
| 10.3 | -0.99 | -1.23 | -0.74 | -0.02 | 0.35 | -0.13 | 4.65 | 4.59 | 4.97 | -0.15 | 0.07 | 0.15 | 1.388 | 1.706 | 178.15 | 35.7 |
| 10.4 | -0.99 | -1.07 | -0.98 | 0.08 | 0.48 | -0.14 | 4.59 | 4.43 | 4.47 | 0.16 | 0.16 | 0.14 | 1.341 | 1.677 | 176.75 | 35.5 |
| 10.5 | -1.01 | -0.88 | -1.01 | -0.01 | 0.57 | -0.12 | 3.92 | 3.94 | 4.07 | 0.20 | 0.16 | 0.10 | 1.250 | 1.591 | 169.27 | 34.4 |
| 10.6 | -1.10 | -1.07 | -1.08 | -0.13 | 0.24 | -0.17 | 4.49 | 4.20 | 3.83 | 0.25 | 0.37 | 0.05 | 1.270 | 1.642 | 176.39 | 35.4 |
| 10.7 | -1.31 | -1.33 | -0.86 | -0.30 | 0.33 | -0.16 | 4.09 | 4.18 | 3.62 | 0.03 | 0.24 | 0.23 | 1.217 | 1.628 | 176.56 | 35.7 |
| 10.8 | -1.15 | -1.44 | -0.67 | -0.07 | 0.27 | -0.13 | 4.07 | 3.96 | 3.86 | -0.19 | 0.21 | 0.10 | 1.229 | 1.612 | 176.44 | 35.1 |
| 10.9 | -1.23 | -1.20 | -0.75 | 0.01 | 0.34 | -0.24 | 3.52 | 3.75 | 3.80 | 0.06 | 0.31 | 0.13 | 1.179 | 1.565 | 172.91 | 34.8 |
| 11.0 | -1.13 | -1.16 | -0.75 | -0.02 | 0.31 | -0.09 | 3.63 | 3.83 | 3.67 | 0.16 | 0.27 | 0.00 | 1.190 | 1.559 | 173.83 | 34.3 |
| 11.1 | -1.17 | -1.42 | -1.01 | -0.14 | 0.19 | -0.23 | 3.64 | 3.39 | 3.44 | 0.10 | 0.28 | 0.19 | 1.116 | 1.563 | 175.89 | 35.5 |
| 11.2 | -1.10 | -1.22 | -0.84 | -0.23 | 0.19 | -0.33 | 3.31 | 3.32 | 3.46 | 0.04 | 0.27 | -0.08 | 1.112 | 1.513 | 171.78 | 34.4 |
| 11.3 | -1.23 | -1.22 | -1.01 | -0.01 | 0.13 | -0.15 | 3.55 | 3.38 | 3.68 | -0.01 | 0.18 | -0.10 | 1.132 | 1.561 | 178.81 | 35.3 |
| 11.4 | -0.96 | -1.17 | -1.23 | -0.01 | 0.14 | -0.04 | 3.13 | 3.01 | 3.07 | 0.12 | 0.05 | -0.13 | 1.038 | 1.481 | 171.12 | 34.7 |
| 11.5 | -1.17 | -1.18 | -1.01 | -0.14 | 0.18 | -0.07 | 3.29 | 3.30 | 3.19 | 0.09 | 0.20 | -0.10 | 1.078 | 1.511 | 176.10 | 34.8 |
| 11.6 | -1.06 | -1.02 | -0.90 | -0.18 | 0.29 | -0.13 | 3.05 | 2.92 | 2.93 | -0.02 | 0.19 | -0.01 | 1.034 | 1.435 | 168.76 | 33.5 |
| 11.7 | -1.04 | -1.13 | -0.92 | -0.15 | 0.18 | -0.08 | 3.00 | 3.12 | 2.97 | -0.04 | 0.21 | -0.12 | 1.042 | 1.454 | 172.42 | 33.9 |
| 11.8 | -1.19 | -1.31 | -0.99 | -0.11 | 0.19 | 0.03 | 3.10 | 2.91 | 3.07 | -0.06 | 0.20 | -0.04 | 1.019 | 1.484 | 177.43 | 35.3 |
| 11.9 | -1.08 | -1.10 | -0.95 | -0.08 | 0.21 | -0.03 | 3.03 | 2.95 | 2.74 | 0.07 | 0.23 | 0.06 | 1.010 | 1.437 | 173.35 | 34.0 |
| 12.0 | -1.14 | -1.37 | -1.02 | -0.15 | 0.15 | -0.11 | 2.66 | 2.50 | 2.63 | -0.05 | 0.11 | 0.00 | 0.915 | 1.419 | 172.56 | 35.7 |
| 12.1 | -1.25 | -1.23 | -0.95 | -0.06 | 0.11 | -0.16 | 2.85 | 2.61 | 2.65 | -0.06 | 0.26 | -0.07 | 0.946 | 1.429 | 175.24 | 35.2 |
| 12.5 | -1.04 | -1.36 | -1.07 | -0.16 | 0.20 | -0.06 | 2.42 | 2.37 | 2.37 | -0.03 | 0.21 | -0.13 | 0.864 | 1.380 | 174.79 | 36.0 |
| 13.0 | -1.09 | -1.28 | -1.06 | 0.03 | 0.04 | -0.07 | 2.26 | 2.20 | 2.23 | 0.00 | 0.23 | -0.03 | 0.826 | 1.351 | 177.96 | 36.1 |
| 13.5 | -1.02 | -1.10 | -0.94 | 0.07 | 0.05 | -0.05 | 2.11 | 1.90 | 1.94 | -0.04 | 0.12 | -0.05 | 0.777 | 1.274 | 174.34 | 35.1 |
| 14.0 | -1.15 | -1.09 | -0.90 | 0.03 | 0.06 | 0.04 | 1.85 | 1.66 | 1.90 | 0.00 | 0.20 | -0.04 | 0.721 | 1.251 | 177.55 | 36.6 |
| 14.5 | -1.05 | -1.06 | -0.90 | -0.06 | 0.06 | -0.06 | 1.54 | 1.42 | 1.67 | -0.01 | 0.18 | -0.03 | 0.647 | 1.192 | 175.19 | 37.8 |
| 15.0 | -0.94 | -0.99 | -0.94 | 0.01 | 0.01 | 0.00 | 1.30 | 1.21 | 1.36 | 0.01 | 0.14 | -0.02 | 0.570 | 1.132 | 172.04 | 39.3 |
| 15.5 | -0.84 | -0.88 | -0.81 | -0.03 | -0.03 | 0.03 | 1.07 | 1.01 | 1.16 | 0.01 | 0.11 | -0.03 | 0.513 | 1.053 | 165.36 | 39.8 |
| 16.0 | -0.77 | -0.73 | -0.82 | 0.00 | -0.07 | 0.01 | 0.95 | 0.91 | 1.04 | -0.03 | 0.12 | -0.01 | 0.481 | 1.003 | 162.69 | 40.0 |
| 16.5 | -0.68 | -0.64 | -0.68 | 0.03 | -0.07 | 0.01 | 0.73 | 0.71 | 0.83 | -0.02 | 0.06 | 0.01 | 0.412 | 0.916 | 153.20 | 41.8 |
| 17.0 | -0.64 | -0.55 | -0.62 | 0.02 | -0.07 | 0.03 | 0.69 | 0.65 | 0.72 | 0.00 | 0.06 | -0.02 | 0.393 | 0.872 | 150.17 | 41.7 |
| 17.5 | -0.49 | -0.46 | -0.48 | 0.01 | -0.04 | 0.03 | 0.56 | 0.53 | 0.64 | 0.02 | 0.06 | 0.00 | 0.369 | 0.782 | 138.69 | 40.7 |
| 18.0 | -0.36 | -0.33 | -0.39 | 0.02 | -0.03 | 0.00 | 0.50 | 0.50 | 0.56 | 0.01 | 0.04 | 0.01 | 0.369 | 0.703 | 128.34 | 37.8 |
| 18.5 | -0.27 | -0.25 | -0.31 | 0.01 | -0.03 | 0.00 | 0.41 | 0.41 | 0.49 | 0.00 | 0.01 | 0.00 | 0.346 | 0.629 | 117.88 | 37.3 |
| 19.0 | -0.20 | -0.18 | -0.22 | 0.00 | -0.04 | 0.00 | 0.37 | 0.40 | 0.42 | 0.00 | 0.02 | 0.00 | 0.350 | 0.566 | 108.95 | 34.6 |
| 19.5 | -0.14 | -0.13 | -0.16 | 0.00 | -0.02 | 0.01 | 0.34 | 0.34 | 0.36 | 0.00 | 0.02 | -0.01 | 0.339 | 0.509 | 100.63 | 33.9 |
| 20.0 | -0.07 | -0.06 | -0.08 | 0.00 | -0.02 | -0.01 | 0.30 | 0.31 | 0.32 | 0.00 | 0.02 | -0.01 | 0.351 | 0.443 | 89.78 | 30.5 |
| 20.5 | -0.01 | -0.01 | -0.02 | 0.01 | -0.01 | 0.01 | 0.27 | 0.27 | 0.30 | -0.01 | 0.01 | 0.00 | 0.364 | 0.383 | 79.68 | 27.5 |
| 21.0 | 0.04 | 0.04 | 0.02 | 0.00 | -0.01 | 0.00 | 0.23 | 0.24 | 0.25 | 0.00 | 0.01 | 0.01 | 0.371 | 0.321 | 68.38 | 25.1 |
| 21.5 | 0.10 | 0.10 | 0.08 | 0.00 | -0.02 | 0.00 | 0.22 | 0.21 | 0.21 | 0.00 | 0.01 | 0.00 | 0.402 | 0.266 | 57.97 | 21.0 |
| 22.0 | 0.14 | 0.15 | 0.13 | 0.00 | -0.01 | 0.00 | 0.18 | 0.18 | 0.19 | -0.01 | 0.00 | 0.00 | 0.433 | 0.216 | 48.18 | 17.5 |

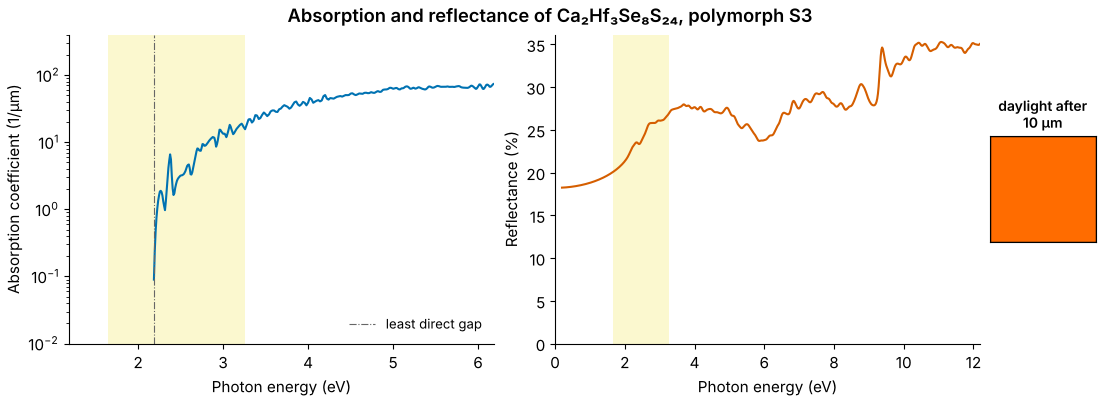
The absorption coefficient of the mean permittivity (left), and the reflectance face on as a mean over polarisations, smoothed by 0.05 eV (middle), moved up by 0.72 eV to HSE06's gap. Yellow marks the visible range. The square is the colour of daylight after 10 µm of the crystal, with no loss to reflection.

Daylight that has passed 10 µm of the crystal has the CIELAB coordinates L* 69, a* 64, b* 118, which is orange. With no shift it has L* 0, a* 0, b* 0, which is black. Daylight and the eye are the CIE's standards, D65 and the observer of 1931.

These are the most prominent peaks of the mean ε₂ between bands below 12 eV, after smoothing by 0.1 eV. The shares are those of the transitions within 0.25 eV of each, by the shells on which they start and end.

| Energy (eV) | ε₂ | Largest shares |
| --- | --- | --- |
| 4.94 | 6.13 | S p → S p 18%, S p → Se p 15% and S p → Hf d 12% |
| 7.46 | 6.18 | S p → Hf d 14%, S p → S p 12% and S p → Se p 10% |
| 9.34 | 5.67 | S p → S p 13%, S p → Hf d 10% and S p → Ca d 8% |

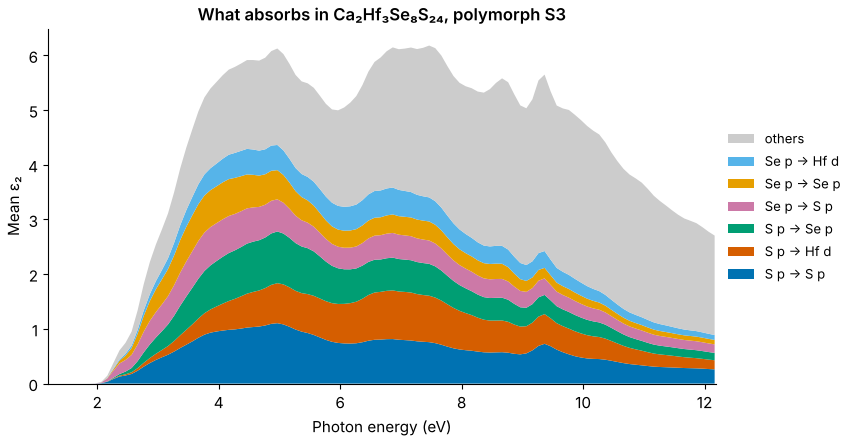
The mean ε₂, moved up by 0.72 eV to HSE06's gap, smoothed by 0.1 eV and split by the shells on which its transitions start and end. The shares are those at the coarser mesh's points, by the states' weights in the atoms' spheres.

#### Energy loss and films

A fast electron loses energy in proportion to −Im(1/ε), which peaks at a plasmon, where ε₁ passes through zero. A peak at which ε₁ stays far from zero comes from transitions between bands, and the main plasmon can lie above the range shown. Local fields, which are left out, move such peaks, and transitions above 30 eV count here only by their static part. The curve is highest near the end of its range, and isn't reliable there, since local fields can damp such a rise strongly and the calculated bands are running out.

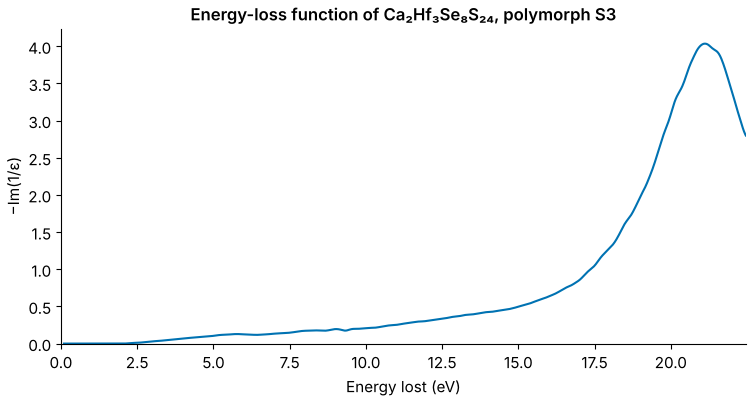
The loss function of the mean permittivity, as fast electrons would see it at small angles, moved up by 0.72 eV to HSE06's gap, smoothed by 0.1 eV.

| Peak (eV) | −Im(1/ε) | ε₁ there | ε₂ there |
| --- | --- | --- | --- |
| 21.12 | 4.04 | 0.06 | 0.24 |

A free-standing film of thickness d passes the share |(1 − r²) e^(iδ) / (1 − r² e^(2iδ))|² of the light, with r = (√ε − 1)/(√ε + 1) and δ = 2π √ε d/λ. The table gives it in %, for the mean permittivity.

| Wavelength (nm) | 50 nm | 200 nm | 1000 nm |
| --- | --- | --- | --- |
| 193 | 1.4 | 0.0 | 0.0 |
| 248 | 3.0 | 0.0 | 0.0 |
| 355 | 16.5 | 0.3 | 0.0 |
| 405 | 27.5 | 2.9 | 0.0 |
| 486 | 35.6 | 22.5 | 1.6 |
| 589 | 41.1 | 83.2 | 43.9 |
| 656 | 44.9 | 47.5 | 72.8 |
| 1064 | 64.7 | 98.1 | 70.2 |
| 1550 | 78.9 | 52.8 | 64.2 |
| 2500 | 90.5 | 50.0 | 100.0 |

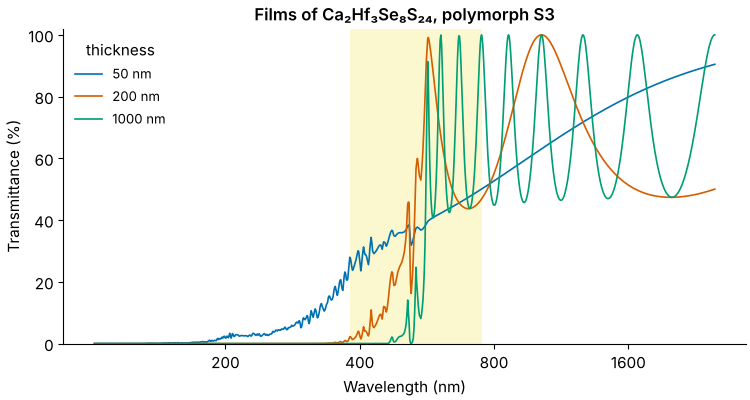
The transmittance of free-standing films of fine grains, with their interference fringes, moved up by 0.72 eV to HSE06's gap. Yellow marks the visible range.

#### Refractive index

Under the gap the principal indices are the roots of the tensor's eigenvalues, and the birefringence is the greatest less the least. The lattice's part, which lowers the index in the infrared, is left out.

| Wavelength (nm) | Least | Middle | Greatest | Mean | Birefringence |
| --- | --- | --- | --- | --- | --- |
| 656 | 2.549 | 2.704 | 2.788 | 2.680 | 0.238 |
| 1064 | 2.433 | 2.574 | 2.639 | 2.549 | 0.207 |
| 1550 | 2.404 | 2.542 | 2.603 | 2.516 | 0.199 |
| 2500 | 2.390 | 2.526 | 2.585 | 2.500 | 0.195 |
| 5000 | 2.383 | 2.518 | 2.576 | 2.493 | 0.193 |

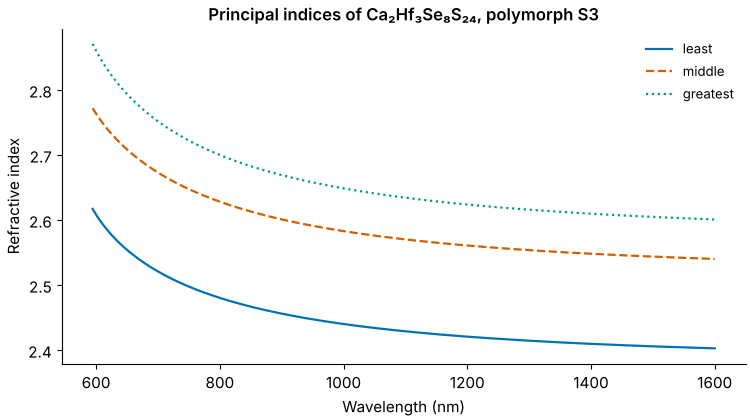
The three principal refractive indices where the crystal doesn't absorb by direct transitions, moved up by 0.72 eV to HSE06's gap. The lattice's part is left out.

Up to 1.64 eV the mean permittivity fits Sellmeier's form n² = 3.7271 + 2.4806 λ²/(λ² − 0.12071), with λ in µm, and misses by 3.6e-04 as a root mean square. From it come the group index, n − λ dn/dλ, and the dispersion of the group velocity, λ³/(2πc²) d²n/dλ². The lattice's part, which turns the dispersion negative in the infrared, is left out.

| Wavelength (nm) | Index | Group index | Dispersion (fs²/mm) |
| --- | --- | --- | --- |
| 1064 | 2.550 | 2.680 | 839 |
| 1550 | 2.518 | 2.573 | 480 |
| 2500 | 2.501 | 2.521 | 271 |

#### Excitons

The gap is indirect, so this is the exciton between the two band edges, and not the one that light makes directly. The band structure's run gave the edges' curvatures along x, y and z, as inverse masses in units of the free electron's: 0.063, -0.047, 0.094 for holes and 0.567, 0.640, 0.294 for electrons. Their means are 0.037 and 0.500, so the reduced mass is μ = 1/(0.037 + 0.500) = 1.862. With the electronic permittivity ε = 6.21, the hydrogen model binds an exciton by 13.606 eV × μ/ε² = 658 meV, at a radius of 0.529 Å × ε/μ = 1.8 Å. That radius is under 8 Å, the least at which the model is trusted here, so the number only says that the exciton is tightly bound.

#### As a solar absorber

A film of thickness d with a mirror behind it absorbs the share 1 − exp(−2αd) of each energy in the standard spectrum AM1.5G (ASTM G173, 1000 W/m²), which gives its short-circuit current J. Its dark current is taken as the emission of a perfect absorber with its gap of 2.1385 eV, without spin–orbit coupling, at 300 K: J₀ = 2πq (kT)³ (x² + 2x + 2) exp(−x)/(h³c²) = 2.28e-30 mA/cm², with q the electron's charge and x the gap over kT. So a weak edge lowers the current, and isn't allowed to raise the open-circuit voltage, V = kT ln(J/J₀ + 1)/q. The efficiency is the greatest power on the diode's curve, J × V × the fill factor, over the sunlight's. All the sunlight above the gap would give 11.7 mA/cm² and 19.9%, which is Shockley and Queisser's limit. Defects, reflection and transport are left out.

| Thickness (nm) | J (mA/cm²) | Share of the light above the gap (%) | V (V) | Fill factor | Efficiency (%) |
| --- | --- | --- | --- | --- | --- |
| 50 | 4.56 | 39 | 1.804 | 0.926 | 7.6 |
| 100 | 6.41 | 55 | 1.813 | 0.926 | 10.8 |
| 200 | 8.14 | 69 | 1.819 | 0.926 | 13.7 |
| 500 | 9.80 | 83 | 1.824 | 0.926 | 16.5 |
| 1000 | 10.44 | 89 | 1.825 | 0.926 | 17.6 |
| 2000 | 10.70 | 91 | 1.826 | 0.926 | 18.1 |
| 5000 | 10.82 | 92 | 1.826 | 0.926 | 18.3 |

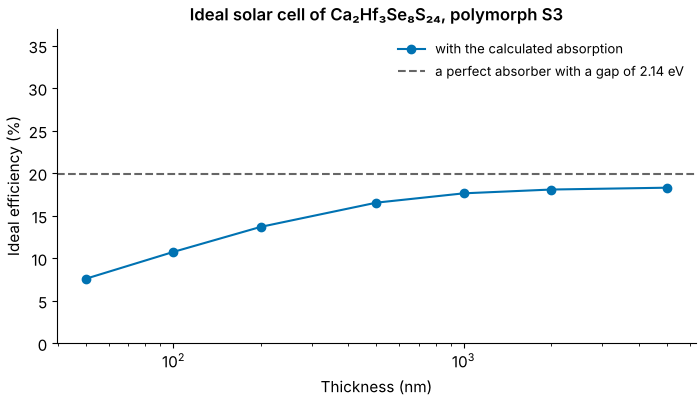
An ideal solar cell's efficiency against the film's thickness, with two passes of the light and a perfect absorber's dark current.

#### Error bars

Each value was found again from the coarser mesh's spectrum, and with the gap raised by its own error bar. Its error bar is the root of the sum of the two changes' squares. That covers the sampling of the Brillouin zone alone. The last column has each value with r²SCAN+rVV10's own gap, and so shows how much it hangs on the functional. Neither covers excitons, local fields or the lattice's motion.

|  | Finer mesh | Coarser mesh | Gap raised by its error bar | ± | With no shift |
| --- | --- | --- | --- | --- | --- |
| Mean electronic permittivity after the shift | 6.207 | 6.315 | 6.207 | 0.108 | 6.989 |
| Least principal permittivity | 5.670 | 5.774 | 5.670 | 0.104 | 6.337 |
| Greatest principal permittivity | 6.623 | 6.727 | 6.623 | 0.104 | 7.503 |
| Mean index at 1064 nm | 2.5488 | 2.5703 | 2.5488 | 0.0215 | 2.7577 |
| Birefringence at 1064 nm without local fields | 0.2065 | 0.2048 | 0.2065 | 0.0017 | 0.2501 |
| Energy at which absorption first reaches 1 per µm (eV) | 2.225 | 2.229 | 2.225 | 0.005 | 1.526 |
| Absorption 0.5 eV above the least direct gap (1/µm) | 7.25 | 6.06 | 7.25 | 1.19 | 5.36 |
| Absorption 1 eV above the least direct gap (1/µm) | 17.36 | 16.09 | 17.36 | 1.27 | 13.24 |
| Ideal solar efficiency of a 500 nm film (%) | 16.54 | 15.96 | 16.54 | 0.58 | 27.32 |
| Ideal solar efficiency of a 2 µm film (%) | 18.09 | 17.83 | 18.08 | 0.26 | 30.42 |
| Solar limit of a perfect absorber with the same gap (%) | 19.87 | 19.87 | 19.87 | 0.00 | 33.11 |
| Reflectance at 589 nm (%) | 21.94 | 22.16 | 21.94 | 0.22 | 26.56 |

The error bar of HSE06's gaps is the 0.0001 eV between its two meshes, and covers the mesh alone.

#### Limits

The shift rests on HSE06. Another hybrid can give another gap, which the error bars don't cover.

The exciton's radius is too small for the hydrogen model, so its binding is only a rough size.

Local fields differ between the axes, so they can change the birefringence by far more than its error bar here. A self-consistent response to a field includes them, and this spectrum doesn't.



Further known sources of error: the limited number of empty bands.

## Carrier masses of Ca2Hf3Se8S24 (S3)

The bands are VASP's, in r²SCAN, with a Hubbard U where the polymorph has one.

The values are those of state S3, which stands for the polymorph.

### The bands

The cell, in Å, is the one relaxed in r²SCAN+rVV10, with 37 atoms. Tensors below are in its Cartesian frame, directions in square brackets are the nearest short multiples of its vectors, within 8°, and k-points are fractions of its reciprocal vectors.

```
    8.1663     0.0039     0.0054
    2.2953     8.3604     0.0018
    0.0244     3.0121    13.6591
```

The density was found in r²SCAN without spin–orbit coupling, in VASP, with plane waves to 500 eV on a 4×3×2 mesh. rVV10, which serves the forces, is left out.

VASP printed these iterations, with the energy, its change and the residuals:

```
       N       E                     dE             d eps       ncg     rms          rms(c)
DAV:   1    -0.496778321765E+03   -0.49678E+03   -0.95539E+00  5040   0.938E+00    0.517E+01
DAV:   2    -0.496741093533E+03    0.37228E-01   -0.69800E-01  7416   0.405E+00    0.448E+01
DAV:   3    -0.497153457402E+03   -0.41236E+00   -0.29091E+00  6680   0.456E+00    0.719E+01
DAV:   4    -0.496695128463E+03    0.45833E+00   -0.18332E+00  6720   0.389E+00    0.288E+00
DAV:   5    -0.496717612044E+03   -0.22484E-01   -0.22163E-01  6544   0.125E+00    0.438E+00
DAV:   6    -0.496716996761E+03    0.61528E-03   -0.84212E-03  6728   0.349E-01    0.185E+00
DAV:   7    -0.496716711945E+03    0.28482E-03   -0.22045E-03  6224   0.125E-01    0.361E-01
DAV:   8    -0.496716715851E+03   -0.39063E-05   -0.25087E-04  4568   0.598E-02    0.337E-01
DAV:   9    -0.496716723518E+03   -0.76669E-05   -0.25774E-05  3128   0.354E-02    0.162E-01
DAV:  10    -0.496716728218E+03   -0.46998E-05   -0.13796E-05  2960   0.222E-02
   1 F= -.49671673E+03 E0= -.49671673E+03  d E =-.690891E-13
```

Transport needs the bands' slopes within a few kT of each edge, which a uniform mesh smooths over where a valley is narrow. So the levels were found on a 6×6×4 mesh, and its spacing was then halved, up to three times, wherever a band bends sharply near an edge. That gave 146 distinct k-points, 76 of them on the uniform mesh. 14 valence and 11 conduction bands come within 1.2 eV of the edges, and BoltzTraP2 fitted each by a Fourier series that reaches 101 Å in real space. The density, the levels and the fit took 3887 s on 16 CPUs (AMD EPYC).

These are the levels in eV that VASP returned at those k-points, beginning with the nearest to either edge. V1 is the highest valence level and C1 the lowest conduction level.

| k | V3 | V2 | V1 | C1 | C2 | C3 |
| --- | --- | --- | --- | --- | --- | --- |
| (0, 0, 0.5) | 2.9872 | 3.0519 | 3.1439 | 4.6256 | 5.0505 | 5.2053 |
| (0.5, 0.5, 0) | 2.8929 | 3.0399 | 3.1956 | 4.6933 | 4.7561 | 5.1257 |
| (0.5, 0.417, 0) | 2.8952 | 3.0474 | 3.1930 | 4.7125 | 4.7871 | 5.1272 |
| (0.5, 0.5, 0.125) | 2.9051 | 3.0406 | 3.1927 | 4.6881 | 4.7574 | 5.1173 |
| (0.417, 0.5, 0) | 2.9005 | 3.0463 | 3.1924 | 4.7175 | 4.7543 | 5.1294 |
| (0.5, 0.417, −0.125) | 2.8999 | 3.0395 | 3.1922 | 4.6998 | 4.7938 | 5.1225 |
| (0.417, 0.417, −0.125) | 2.9072 | 3.0462 | 3.1920 | 4.6899 | 4.7892 | 5.1050 |
| (0.417, 0.5, −0.125) | 2.9095 | 3.0546 | 3.1918 | 4.7124 | 4.7567 | 5.1159 |
| (0.417, 0.417, 0) | 2.9018 | 3.0456 | 3.1904 | 4.7017 | 4.7817 | 5.1186 |
| (0.417, −0.417, 0) | 2.9052 | 3.0582 | 3.1896 | 4.7338 | 4.8191 | 5.1329 |
| (0.5, 0.417, 0.125) | 2.9029 | 3.0553 | 3.1886 | 4.7183 | 4.7783 | 5.1185 |
| (0.417, 0.417, −0.25) | 2.9265 | 3.0471 | 3.1878 | 4.6775 | 4.7919 | 5.0894 |
| (0.5, 0.333, 0) | 2.8975 | 3.0620 | 3.1870 | 4.7303 | 4.9053 | 5.1320 |
| (0.417, 0.5, 0.125) | 2.9124 | 3.0392 | 3.1870 | 4.7106 | 4.7559 | 5.1329 |
| (0.417, −0.417, −0.125) | 2.9109 | 3.0699 | 3.1868 | 4.7427 | 4.8080 | 5.1245 |
| (0.5, 0.417, −0.25) | 2.9252 | 3.0348 | 3.1863 | 4.6883 | 4.7938 | 5.1075 |
| (0.417, −0.417, 0.125) | 2.9051 | 3.0461 | 3.1862 | 4.7228 | 4.8216 | 5.1448 |
| (0.5, 0.5, 0.25) | 2.9272 | 3.0407 | 3.1856 | 4.6773 | 4.7587 | 5.1002 |
| (0.417, 0.5, −0.25) | 2.9231 | 3.0595 | 3.1855 | 4.7004 | 4.7595 | 5.1023 |
| (0.333, 0.417, −0.125) | 2.9136 | 3.0625 | 3.1853 | 4.7110 | 4.7964 | 5.1040 |
| (0.5, 0, 0) | 2.8947 | 3.0593 | 3.1852 | 4.7518 | 5.0256 | 5.1733 |
| (0.333, 0.167, 0) | 2.9259 | 3.0435 | 3.1846 | 4.7192 | 5.0818 | 5.1272 |
| (0.333, 0.333, −0.25) | 2.9276 | 3.0557 | 3.1844 | 4.6797 | 4.8779 | 5.0772 |
| (0.333, 0.167, −0.25) | 2.9474 | 3.0328 | 3.1840 | 4.6918 | 5.0670 | 5.1518 |
| (0.417, 0.417, 0.125) | 2.9146 | 3.0460 | 3.1840 | 4.7052 | 4.7745 | 5.1174 |
| (0.5, 0.333, −0.25) | 2.9124 | 3.0407 | 3.1837 | 4.7057 | 4.9052 | 5.1292 |
| (0.333, 0.5, −0.125) | 2.9191 | 3.0730 | 3.1836 | 4.7510 | 4.7732 | 5.1189 |
| (0.5, 0, 0.25) | 2.9038 | 3.0473 | 3.1834 | 4.7276 | 5.0512 | 5.1721 |
| (0, 0, 0.25) | 2.9747 | 3.0477 | 3.1600 | 4.6380 | 5.0605 | 5.1886 |
| (0.333, 0.5, 0) | 2.9093 | 3.0617 | 3.1829 | 4.7470 | 4.7814 | 5.1245 |
| (0.333, 0.417, 0) | 2.9123 | 3.0545 | 3.1824 | 4.7232 | 4.7898 | 5.1160 |
| (0.333, 0.333, 0) | 2.9209 | 3.0514 | 3.1821 | 4.7059 | 4.8701 | 5.1076 |
| (0.5, 0, 0.5) | 2.9212 | 3.0330 | 3.1820 | 4.7065 | 5.0794 | 5.1725 |
| (0.333, 0.167, 0.25) | 2.9141 | 3.0422 | 3.1819 | 4.7137 | 5.0501 | 5.1720 |
| (0.333, 0.417, −0.25) | 2.9295 | 3.0680 | 3.1818 | 4.6986 | 4.7981 | 5.0941 |
| (0.5, 0.167, 0) | 2.8991 | 3.0697 | 3.1817 | 4.7470 | 5.0650 | 5.1567 |
| (0.5, 0.417, 0.25) | 2.9165 | 3.0581 | 3.1815 | 4.7125 | 4.7738 | 5.1043 |
| (0.333, 0.167, 0.5) | 2.9379 | 3.0324 | 3.1802 | 4.6871 | 5.0519 | 5.1726 |
| (0.417, 0.417, −0.375) | 2.9487 | 3.0448 | 3.1802 | 4.6716 | 4.7888 | 5.0791 |
| (0.5, 0.167, −0.25) | 2.9109 | 3.0480 | 3.1801 | 4.7185 | 5.0883 | 5.1607 |
| (0.333, −0.417, 0) | 2.9196 | 3.0718 | 3.1800 | 4.7366 | 4.8801 | 5.1220 |
| (0.417, −0.417, −0.25) | 2.9172 | 3.0754 | 3.1794 | 4.7439 | 4.7951 | 5.1189 |
| (0.5, 0.417, −0.375) | 2.9479 | 3.0341 | 3.1787 | 4.6840 | 4.7881 | 5.0940 |
| (0.5, 0.167, 0.25) | 2.8953 | 3.0654 | 3.1784 | 4.7399 | 5.0482 | 5.1942 |
| (0.417, 0.5, 0.25) | 2.9382 | 3.0350 | 3.1784 | 4.6996 | 4.7568 | 5.1173 |
| (0.5, 0.5, 0.375) | 2.9512 | 3.0369 | 3.1784 | 4.6684 | 4.7583 | 5.0858 |
| (0.333, −0.417, −0.125) | 2.9282 | 3.0832 | 3.1782 | 4.7438 | 4.8696 | 5.1234 |
| (0.417, −0.417, 0.25) | 2.9257 | 3.0400 | 3.1780 | 4.7155 | 4.8150 | 5.1427 |
| (0.333, 0.5, −0.25) | 2.9313 | 3.0795 | 3.1779 | 4.7496 | 4.7636 | 5.1162 |
| (0.417, 0.5, −0.375) | 2.9412 | 3.0563 | 3.1771 | 4.6907 | 4.7592 | 5.0930 |
| (0.333, 0, 0) | 2.9427 | 3.0397 | 3.1769 | 4.7372 | 5.0543 | 5.1697 |
| (0.5, 0.333, 0.25) | 2.9031 | 3.0731 | 3.1767 | 4.7367 | 4.8789 | 5.1176 |
| (0.417, 0.417, 0.25) | 2.9353 | 3.0447 | 3.1766 | 4.6979 | 4.7725 | 5.1015 |
| (0.5, 0.167, 0.5) | 2.9135 | 3.0439 | 3.1761 | 4.7125 | 5.0709 | 5.1816 |
| (0.333, 0.5, 0.125) | 2.9204 | 3.0511 | 3.1760 | 4.7421 | 4.7810 | 5.1353 |
| (0.5, 0.417, 0.375) | 2.9366 | 3.0525 | 3.1755 | 4.6999 | 4.7750 | 5.0924 |
| (0.5, 0.5, 0.5) | 2.9631 | 3.0331 | 3.1754 | 4.6651 | 4.7578 | 5.0803 |
| (0.333, −0.417, 0.125) | 2.9161 | 3.0602 | 3.1752 | 4.7298 | 4.8770 | 5.1324 |
| (0.167, 0.167, 0) | 2.9541 | 3.0462 | 3.1750 | 4.6821 | 5.0830 | 5.1198 |
| (0.333, 0.417, 0.125) | 2.9304 | 3.0478 | 3.1748 | 4.7283 | 4.7816 | 5.1229 |
| (0.333, 0, 0.25) | 2.9450 | 3.0334 | 3.1742 | 4.7201 | 5.0591 | 5.1785 |
| (0.5, 0.417, 0.5) | 2.9521 | 3.0412 | 3.1742 | 4.6886 | 4.7805 | 5.0884 |
| (0.333, 0.417, −0.375) | 2.9477 | 3.0665 | 3.1740 | 4.6929 | 4.7948 | 5.0894 |
| (0.333, 0, −0.25) | 2.9604 | 3.0343 | 3.1739 | 4.7195 | 5.0580 | 5.1762 |
| (0.417, 0.417, 0.5) | 2.9624 | 3.0402 | 3.1738 | 4.6748 | 4.7822 | 5.0773 |
| (0, 0, 0) | 2.9597 | 3.0441 | 3.1730 | 4.6510 | 5.0791 | 5.1541 |
| (0.333, 0.333, 0.5) | 2.9573 | 3.0501 | 3.1729 | 4.6807 | 4.8658 | 5.0739 |
| (0.25, 0.417, −0.125) | 2.9170 | 3.0783 | 3.1729 | 4.7378 | 4.8224 | 5.1073 |
| (0.333, −0.333, 0) | 2.9341 | 3.0802 | 3.1726 | 4.7374 | 5.0080 | 5.1135 |
| (0.417, 0.417, 0.375) | 2.9559 | 3.0409 | 3.1724 | 4.6853 | 4.7758 | 5.0854 |
| (0.5, 0.333, 0.5) | 2.9314 | 3.0520 | 3.1721 | 4.7115 | 4.8803 | 5.1125 |
| (0.417, 0.5, 0.375) | 2.9577 | 3.0357 | 3.1718 | 4.6908 | 4.7566 | 5.1003 |
| (0.333, 0.333, 0.25) | 2.9417 | 3.0477 | 3.1715 | 4.7071 | 4.8568 | 5.0967 |
| (0.333, 0, 0.5) | 2.9702 | 3.0239 | 3.1714 | 4.7035 | 5.0680 | 5.1755 |
| (0.417, 0.5, 0.5) | 2.9572 | 3.0452 | 3.1713 | 4.6874 | 4.7575 | 5.0917 |
| (0.333, −0.417, −0.25) | 2.9351 | 3.0885 | 3.1711 | 4.7474 | 4.8523 | 5.1300 |
| (0.417, −0.417, −0.375) | 2.9284 | 3.0710 | 3.1710 | 4.7355 | 4.7898 | 5.1159 |
| (0.25, 0.5, −0.125) | 2.9285 | 3.0853 | 3.1705 | 4.7468 | 4.8362 | 5.1136 |
| (0.25, 0.417, −0.25) | 2.9361 | 3.0845 | 3.1703 | 4.7292 | 4.8156 | 5.1091 |
| (0.25, 0.417, 0) | 2.9171 | 3.0677 | 3.1701 | 4.7463 | 4.8247 | 5.1081 |
| (0.167, 0.167, −0.25) | 2.9564 | 3.0540 | 3.1698 | 4.6568 | 5.0377 | 5.1502 |
| (0.417, −0.417, 0.375) | 2.9417 | 3.0443 | 3.1696 | 4.7155 | 4.8038 | 5.1276 |
| (0.25, 0.5, 0) | 2.9137 | 3.0751 | 3.1693 | 4.7437 | 4.8480 | 5.1090 |
| (0.333, 0.5, −0.375) | 2.9442 | 3.0769 | 3.1688 | 4.7436 | 4.7587 | 5.1159 |
| (0.167, 0, 0) | 2.9621 | 3.0383 | 3.1673 | 4.6878 | 5.1062 | 5.1350 |
| (0.333, 0.417, 0.25) | 2.9514 | 3.0442 | 3.1671 | 4.7224 | 4.7781 | 5.1144 |
| (0.25, 0.5, −0.25) | 2.9446 | 3.0898 | 3.1667 | 4.7495 | 4.8184 | 5.1199 |
| (0.333, 0.417, 0.5) | 2.9623 | 3.0569 | 3.1667 | 4.6970 | 4.7882 | 5.0912 |
| (0.417, −0.417, 0.5) | 2.9405 | 3.0579 | 3.1667 | 4.7234 | 4.7938 | 5.1180 |
| (0.167, 0.167, 0.25) | 2.9559 | 3.0512 | 3.1665 | 4.6820 | 5.0421 | 5.1414 |
| (0.333, 0.5, 0.25) | 2.9439 | 3.0465 | 3.1664 | 4.7392 | 4.7727 | 5.1421 |
| (0.333, −0.417, 0.25) | 2.9314 | 3.0552 | 3.1656 | 4.7273 | 4.8635 | 5.1525 |
| (0.333, −0.167, 0) | 2.9503 | 3.0691 | 3.1645 | 4.7439 | 5.0620 | 5.1660 |
| (0.167, 0.167, 0.5) | 2.9602 | 3.0593 | 3.1594 | 4.6570 | 5.0182 | 5.1534 |
| (0.25, 0.417, −0.375) | 2.9540 | 3.0824 | 3.1639 | 4.7263 | 4.8081 | 5.1135 |
| (0.333, 0.417, 0.375) | 2.9648 | 3.0467 | 3.1639 | 4.7090 | 4.7814 | 5.1001 |
| (0.25, 0.417, 0.125) | 2.9394 | 3.0580 | 3.1633 | 4.7518 | 4.8185 | 5.1126 |
| (0.25, 0.5, 0.125) | 2.9255 | 3.0645 | 3.1630 | 4.7420 | 4.8460 | 5.1108 |
| (0.167, 0, −0.25) | 2.9818 | 3.0364 | 3.1627 | 4.6714 | 5.0848 | 5.1834 |
| (0.333, −0.333, 0.25) | 2.9314 | 3.0632 | 3.1624 | 4.7245 | 4.9810 | 5.1453 |
| (0.333, −0.333, −0.25) | 2.9423 | 3.0913 | 3.1622 | 4.7469 | 4.9732 | 5.1485 |
| (0.333, −0.417, −0.375) | 2.9419 | 3.0846 | 3.1617 | 4.7450 | 4.8396 | 5.1368 |
| (0.167, 0.333, −0.25) | 2.9356 | 3.0830 | 3.1616 | 4.7091 | 4.9021 | 5.1113 |
| (0.167, 0.333, 0) | 2.9424 | 3.0665 | 3.1615 | 4.7329 | 4.9211 | 5.1164 |
| (0.333, 0.5, 0.5) | 2.9553 | 3.0654 | 3.1614 | 4.7404 | 4.7573 | 5.1196 |
| (0.333, −0.167, 0.25) | 2.9536 | 3.0562 | 3.1613 | 4.7237 | 5.0705 | 5.1623 |
| (0.333, −0.167, −0.25) | 2.9553 | 3.0664 | 3.1603 | 4.7416 | 5.0552 | 5.1857 |
| (0.333, 0.5, 0.375) | 2.9574 | 3.0519 | 3.1602 | 4.7391 | 4.7624 | 5.1293 |
| (0.25, 0.5, −0.375) | 2.9572 | 3.0856 | 3.1598 | 4.7508 | 4.8050 | 5.1268 |
| (0, 0.167, 0) | 2.9719 | 3.0547 | 3.1594 | 4.6852 | 5.0708 | 5.1678 |
| (0.167, 0.5, −0.25) | 2.9572 | 3.0828 | 3.1594 | 4.7444 | 4.8617 | 5.1043 |
| (0, 0.167, 0.5) | 2.9908 | 3.0604 | 3.1422 | 4.6622 | 5.0254 | 5.2311 |
| (0.167, 0, 0.5) | 2.9782 | 3.0469 | 3.1490 | 4.6627 | 5.0555 | 5.1915 |
| (0, 0.167, −0.25) | 2.9675 | 3.0673 | 3.1465 | 4.6628 | 5.0431 | 5.2085 |
| (0.167, 0.5, 0) | 2.9183 | 3.0755 | 3.1576 | 4.7425 | 4.8927 | 5.1006 |
| (0.25, 0.417, 0.5) | 2.9666 | 3.0719 | 3.1574 | 4.7326 | 4.8018 | 5.1193 |
| (0.333, −0.417, 0.375) | 2.9451 | 3.0607 | 3.1569 | 4.7304 | 4.8481 | 5.1558 |
| (0, 0.167, 0.25) | 2.9883 | 3.0486 | 3.1568 | 4.6839 | 5.0431 | 5.2057 |
| (0.167, −0.333, −0.25) | 2.9842 | 3.0570 | 3.1567 | 4.7339 | 5.0091 | 5.1481 |
| (0.25, 0.417, 0.25) | 2.9597 | 3.0541 | 3.1566 | 4.7524 | 4.8065 | 5.1200 |
| (0.167, −0.333, 0) | 2.9622 | 3.0595 | 3.1561 | 4.7298 | 5.0218 | 5.1277 |
| (0.333, −0.167, 0.5) | 2.9629 | 3.0549 | 3.1556 | 4.7210 | 5.0659 | 5.1737 |
| (0.167, 0, 0.25) | 2.9637 | 3.0454 | 3.1554 | 4.6784 | 5.0604 | 5.1784 |
| (0.333, −0.417, 0.5) | 2.9471 | 3.0734 | 3.1554 | 4.7377 | 4.8384 | 5.1445 |
| (0, 0.5, 0.5) | 2.9891 | 3.0473 | 3.1551 | 4.7370 | 4.8789 | 5.0746 |
| (0.167, 0.333, 0.25) | 2.9712 | 3.0572 | 3.1551 | 4.7385 | 4.9047 | 5.1230 |
| (0.25, 0.5, 0.25) | 2.9496 | 3.0595 | 3.1548 | 4.7430 | 4.8318 | 5.1208 |
| (0.167, 0.333, 0.5) | 2.9724 | 3.0741 | 3.1546 | 4.7137 | 4.8903 | 5.1222 |
| (0.25, 0.417, 0.375) | 2.9695 | 3.0595 | 3.1543 | 4.7447 | 4.7996 | 5.1232 |
| (0.25, 0.5, 0.5) | 2.9647 | 3.0747 | 3.1530 | 4.7498 | 4.8033 | 5.1326 |
| (0, 0.5, 0.25) | 2.9702 | 3.0525 | 3.1529 | 4.7410 | 4.8947 | 5.0774 |
| (0.167, −0.167, −0.25) | 2.9921 | 3.0406 | 3.1522 | 4.7136 | 5.0940 | 5.1729 |
| (0.167, 0.5, 0.5) | 2.9777 | 3.0668 | 3.1521 | 4.7440 | 4.8477 | 5.1093 |
| (0.167, −0.167, 0) | 2.9786 | 3.0458 | 3.1513 | 4.7165 | 5.0936 | 5.1441 |
| (0, 0.333, 0.25) | 2.9908 | 3.0493 | 3.1508 | 4.7390 | 4.9675 | 5.1301 |
| (0, 0.5, 0) | 2.9311 | 3.0578 | 3.1507 | 4.7443 | 4.9102 | 5.1063 |
| (0.25, 0.5, 0.375) | 2.9635 | 3.0636 | 3.1504 | 4.7463 | 4.8143 | 5.1315 |
| (0.167, −0.333, 0.25) | 2.9586 | 3.0491 | 3.1502 | 4.7208 | 5.0004 | 5.1192 |
| (0.333, −0.333, 0.5) | 2.9463 | 3.0767 | 3.1495 | 4.7333 | 4.9545 | 5.1663 |
| (0.167, 0.5, 0.25) | 2.9591 | 3.0596 | 3.1494 | 4.7422 | 4.8768 | 5.0956 |
| (0, 0.333, 0.5) | 2.9892 | 3.0554 | 3.1490 | 4.7220 | 4.9413 | 5.1218 |
| (0.167, −0.333, 0.5) | 2.9882 | 3.0471 | 3.1486 | 4.7249 | 4.9902 | 5.1333 |
| (0, 0.333, 0) | 2.9634 | 3.0603 | 3.1467 | 4.7368 | 4.9764 | 5.1452 |
| (0, 0.333, −0.25) | 2.9548 | 3.0651 | 3.1465 | 4.7196 | 4.9489 | 5.1176 |
| (0.167, −0.167, 0.25) | 2.9751 | 3.0475 | 3.1431 | 4.7011 | 5.0603 | 5.1767 |
| (0.167, −0.167, 0.5) | 2.9921 | 3.0464 | 3.1409 | 4.6986 | 5.0647 | 5.2013 |

BoltzTraP2 returned 3.1955 eV for the valence band's top and 4.6257 eV for the conduction band's bottom. Their difference is a gap of 1.430 eV, against 1.436 eV in the run that relaxed the cell, which had rVV10 and other settings. A semilocal gap is too narrow, and a hybrid functional widens it by mixing in exact exchange. In separate runs in our DFT code, the dielectric-dependent hybrid of r²SCAN made this state's gap 1.036 eV wider than r²SCAN did, so for transport the two sides were moved that much further apart. That matters only for carriers that heat excites across it, and leaves the masses as they are.

A series can swing between its points, so 40 further k-points beside the edges were calculated and kept out of the fit:

| k | V1 calculated | V1 fitted | C1 calculated | C1 fitted |
| --- | --- | --- | --- | --- |
| (0.005, −0.012, −0.011) | 3.1729 | 3.1728 | 4.6513 | 4.6514 |
| (−0.026, −0.009, 0.028) | 3.1729 | 3.1728 | 4.6514 | 4.6515 |
| (−0.016, 0.032, −0.071) | 3.1699 | 3.1696 | 4.6516 | 4.6517 |
| (−0.068, 0.059, 0.057) | 3.1669 | 3.1665 | 4.6676 | 4.6679 |
| (0.005, −0.012, 0.239) | 3.1602 | 3.1601 | 4.6386 | 4.6385 |
| (−0.026, −0.009, 0.278) | 3.1585 | 3.1581 | 4.6353 | 4.6353 |
| (−0.016, 0.032, 0.179) | 3.1666 | 3.1663 | 4.6478 | 4.6480 |
| (−0.068, 0.059, 0.307) | 3.1551 | 3.1546 | 4.6529 | 4.6533 |
| (0.005, −0.012, 0.489) | 3.1438 | 3.1438 | 4.6259 | 4.6259 |
| (−0.026, −0.009, −0.472) | 3.1441 | 3.1443 | 4.6269 | 4.6270 |
| (−0.016, 0.032, 0.429) | 3.1460 | 3.1460 | 4.6303 | 4.6305 |
| (−0.068, 0.059, −0.443) | 3.1406 | 3.1410 | 4.6431 | 4.6434 |
| (0.171, 0.155, 0.489) | 3.1597 | 3.1598 | 4.6568 | 4.6567 |
| (0.14, 0.158, −0.472) | 3.1561 | 3.1562 | 4.6511 | 4.6510 |
| (0.15, 0.199, 0.429) | 3.1576 | 3.1577 | 4.6701 | 4.6703 |
| (0.099, 0.226, −0.443) | 3.1507 | 3.1508 | 4.6709 | 4.6709 |
| (0.171, 0.155, −0.261) | 3.1698 | 3.1700 | 4.6556 | 4.6554 |
| (0.14, 0.158, −0.222) | 3.1684 | 3.1680 | 4.6553 | 4.6553 |
| (0.15, 0.199, −0.321) | 3.1633 | 3.1629 | 4.6575 | 4.6580 |
| (0.099, 0.226, −0.193) | 3.1593 | 3.1587 | 4.6766 | 4.6772 |
| (0.338, 0.155, −0.011) | 3.1847 | 3.1847 | 4.7212 | 4.7212 |
| (0.307, 0.158, 0.028) | 3.1832 | 3.1832 | 4.7151 | 4.7154 |
| (0.317, 0.199, −0.071) | 3.1848 | 3.1847 | 4.7043 | 4.7041 |
| (0.265, 0.226, 0.057) | 3.1792 | 3.1788 | 4.7032 | 4.7050 |
| (−0.495, −0.012, −0.011) | 3.1852 | 3.1852 | 4.7518 | 4.7517 |
| (0.474, −0.009, 0.028) | 3.1848 | 3.1848 | 4.7510 | 4.7510 |
| (0.484, 0.032, −0.071) | 3.1850 | 3.1848 | 4.7479 | 4.7477 |
| (0.432, 0.059, 0.057) | 3.1851 | 3.1851 | 4.7471 | 4.7471 |
| (−0.495, 0.322, −0.011) | 3.1862 | 3.1862 | 4.7318 | 4.7318 |
| (0.474, 0.325, 0.028) | 3.1861 | 3.1863 | 4.7292 | 4.7283 |
| (0.484, 0.365, −0.071) | 3.1906 | 3.1906 | 4.7137 | 4.7131 |
| (0.432, 0.392, 0.057) | 3.1877 | 3.1878 | 4.7086 | 4.7077 |
| (−0.495, 0.488, −0.011) | 3.1955 | 3.1955 | 4.6941 | 4.6941 |
| (0.474, 0.491, 0.028) | 3.1948 | 3.1948 | 4.6947 | 4.6953 |
| (0.484, −0.468, −0.071) | 3.1939 | 3.1940 | 4.7015 | 4.7015 |
| (0.432, −0.441, 0.057) | 3.1912 | 3.1912 | 4.7227 | 4.7217 |
| (−0.495, 0.488, 0.239) | 3.1861 | 3.1861 | 4.6808 | 4.6812 |
| (0.474, 0.491, 0.278) | 3.1820 | 3.1820 | 4.6774 | 4.6778 |
| (0.484, −0.468, 0.179) | 3.1897 | 3.1897 | 4.6867 | 4.6865 |
| (0.432, −0.441, 0.307) | 3.1765 | 3.1765 | 4.7043 | 4.7033 |

Over all the bands, weighted by how near each level is to its edge, the root mean square miss is 0.7 meV. The series doesn't overshoot the calculated edges.

### Valleys and band edges

A valley is a minimum of a band's distance from the gap. Minima with a barrier of under 15 meV between them count as one valley, which is placed at a point of symmetry if it holds one, and its depth is that of its lowest point. These lie within 0.3 eV of their edge. Copies are those that symmetry makes, less any that are joined in that way, and more copies or bands hold more carriers at the same energy.

| Carriers | k | Depth (eV) | Copies | Bands |
| --- | --- | --- | --- | --- |
| holes | (0.5, 0.5, 0) | 0.000 | 1 | 1 |
| holes | (0.354, −0.333, −0.222) | 0.104 | 2 | 1 |
| holes | (0, 0.5, 0.5) | 0.197 | 1 | 1 |
| holes | (0, 0, 0.5) | 0.284 | 1 | 1 |
| electrons | (0, 0, 0.5) | 0.000 | 1 | 1 |
| electrons | (0.5, 0.5, 0) | 0.128 | 1 | 1 |

The highest valence band is 0.05 eV wide among the calculated points, and the lowest conduction band 0.13 eV.

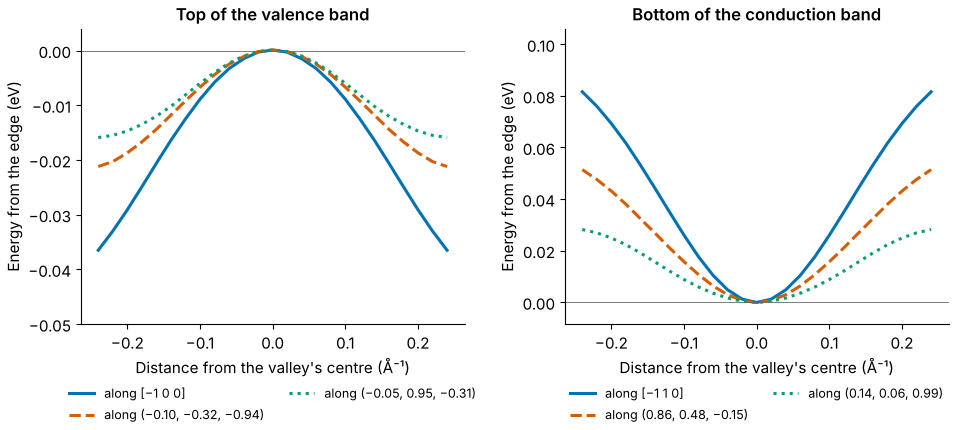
The interpolated bands of Ca2Hf3Se8S24 (S3) near each edge, in r²SCAN, along the three principal axes of that side's conductivity. Thick lines are the band at the edge, and thin ones any of the next three that come into view. The two panels have their own scales.

The band at the holes' edge, in eV from that edge, through k = (0.5, 0.5, 0):

| Distance (Å⁻¹) | Along [−1 0 0] | Along (−0.10, −0.32, −0.94) | Along (−0.05, 0.95, −0.31) |
| --- | --- | --- | --- |
| −0.24 | −0.0365 | −0.0212 | −0.0159 |
| −0.22 | −0.0330 | −0.0203 | −0.0155 |
| −0.20 | −0.0291 | −0.0187 | −0.0147 |
| −0.18 | −0.0249 | −0.0167 | −0.0135 |
| −0.16 | −0.0206 | −0.0144 | −0.0120 |
| −0.14 | −0.0164 | −0.0118 | −0.0102 |
| −0.12 | −0.0125 | −0.0092 | −0.0081 |
| −0.10 | −0.0089 | −0.0067 | −0.0060 |
| −0.08 | −0.0058 | −0.0044 | −0.0040 |
| −0.06 | −0.0033 | −0.0025 | −0.0023 |
| −0.04 | −0.0015 | −0.0011 | −0.0010 |
| −0.02 | −0.0003 | −0.0002 | −0.0002 |
| 0.00 | 0.0001 | 0.0001 | 0.0001 |
| 0.02 | −0.0003 | −0.0002 | −0.0002 |
| 0.04 | −0.0015 | −0.0011 | −0.0010 |
| 0.06 | −0.0033 | −0.0025 | −0.0023 |
| 0.08 | −0.0058 | −0.0044 | −0.0040 |
| 0.10 | −0.0089 | −0.0067 | −0.0060 |
| 0.12 | −0.0125 | −0.0092 | −0.0081 |
| 0.14 | −0.0164 | −0.0118 | −0.0102 |
| 0.16 | −0.0206 | −0.0144 | −0.0120 |
| 0.18 | −0.0249 | −0.0167 | −0.0135 |
| 0.20 | −0.0291 | −0.0187 | −0.0147 |
| 0.22 | −0.0330 | −0.0203 | −0.0155 |
| 0.24 | −0.0365 | −0.0212 | −0.0159 |

Its rise is its mean move away from the gap at ±0.04 Å⁻¹, and a parabola has m/mₑ = 3.81 eV Å² × k² over that rise. These masses are the fitted series' at this one point, and the next section's average over all the warm carriers.

| Along | Rise (meV) | Mass (mₑ) |
| --- | --- | --- |
| [−1 0 0] | 1.60 | 3.8 |
| (−0.10, −0.32, −0.94) | 1.20 | 5.1 |
| (−0.05, 0.95, −0.31) | 1.10 | 5.5 |

The band at the electrons' edge, in eV from that edge, through k = (0, 0, 0.5):

| Distance (Å⁻¹) | Along [−1 1 0] | Along (0.86, 0.48, −0.15) | Along (0.14, 0.06, 0.99) |
| --- | --- | --- | --- |
| −0.24 | 0.0816 | 0.0514 | 0.0282 |
| −0.22 | 0.0760 | 0.0476 | 0.0269 |
| −0.20 | 0.0693 | 0.0431 | 0.0249 |
| −0.18 | 0.0617 | 0.0380 | 0.0223 |
| −0.16 | 0.0532 | 0.0324 | 0.0191 |
| −0.14 | 0.0442 | 0.0268 | 0.0156 |
| −0.12 | 0.0350 | 0.0211 | 0.0121 |
| −0.10 | 0.0260 | 0.0157 | 0.0088 |
| −0.08 | 0.0176 | 0.0107 | 0.0059 |
| −0.06 | 0.0104 | 0.0063 | 0.0035 |
| −0.04 | 0.0048 | 0.0029 | 0.0016 |
| −0.02 | 0.0012 | 0.0007 | 0.0004 |
| 0.00 | −0.0001 | −0.0001 | −0.0001 |
| 0.02 | 0.0012 | 0.0007 | 0.0004 |
| 0.04 | 0.0048 | 0.0029 | 0.0016 |
| 0.06 | 0.0104 | 0.0063 | 0.0035 |
| 0.08 | 0.0176 | 0.0107 | 0.0059 |
| 0.10 | 0.0260 | 0.0157 | 0.0088 |
| 0.12 | 0.0350 | 0.0211 | 0.0121 |
| 0.14 | 0.0442 | 0.0268 | 0.0156 |
| 0.16 | 0.0532 | 0.0324 | 0.0191 |
| 0.18 | 0.0617 | 0.0380 | 0.0223 |
| 0.20 | 0.0693 | 0.0431 | 0.0249 |
| 0.22 | 0.0760 | 0.0476 | 0.0269 |
| 0.24 | 0.0816 | 0.0514 | 0.0282 |

Its rises and masses are found in the same way.

| Along | Rise (meV) | Mass (mₑ) |
| --- | --- | --- |
| [−1 1 0] | 4.90 | 1.2 |
| (0.86, 0.48, −0.15) | 3.00 | 2.0 |
| (0.14, 0.06, 0.99) | 1.70 | 3.6 |

### Effective masses

The mass that counts for conduction averages over every valley and band that the carriers occupy. With one time τ between collisions, σ = ne²τ/m, so the calculated σ/τ and n give the tensor 1/m without any knowledge of τ.

For holes at 300 K, BoltzTraP2 returned these densities and conductivities, with σ/τ in 10¹⁶ S/(m s):

| Fermi level into the band (eV) | Holes per cm³ | xx | xy | xz | yy | yz | zz |
| --- | --- | --- | --- | --- | --- | --- | --- |
| −0.290 | 1.02×10¹⁶ | 0.0017 | 0.0000 | −0.0001 | 0.0007 | 0.0000 | 0.0007 |
| −0.270 | 2.20×10¹⁶ | 0.0037 | 0.0000 | −0.0002 | 0.0014 | 0.0000 | 0.0016 |
| −0.250 | 4.77×10¹⁶ | 0.0080 | 0.0001 | −0.0005 | 0.0031 | 0.0001 | 0.0035 |
| −0.230 | 1.03×10¹⁷ | 0.0173 | 0.0002 | −0.0011 | 0.0068 | 0.0002 | 0.0075 |
| −0.210 | 2.24×10¹⁷ | 0.0375 | 0.0004 | −0.0025 | 0.0147 | 0.0004 | 0.0162 |
| −0.190 | 4.86×10¹⁷ | 0.0812 | 0.0009 | −0.0053 | 0.0318 | 0.0010 | 0.0352 |
| −0.170 | 1.05×10¹⁸ | 0.1758 | 0.0020 | −0.0116 | 0.0689 | 0.0021 | 0.0763 |
| −0.150 | 2.28×10¹⁸ | 0.3806 | 0.0044 | −0.0250 | 0.1491 | 0.0045 | 0.1651 |
| −0.130 | 4.93×10¹⁸ | 0.8228 | 0.0095 | −0.0540 | 0.3224 | 0.0097 | 0.3569 |
| −0.110 | 1.07×10¹⁹ | 1.7729 | 0.0204 | −0.1162 | 0.6949 | 0.0208 | 0.7689 |
| −0.090 | 2.29×10¹⁹ | 3.7939 | 0.0430 | −0.2473 | 1.4881 | 0.0446 | 1.6452 |
| −0.070 | 4.90×10¹⁹ | 8.0014 | 0.0878 | −0.5162 | 3.1435 | 0.0939 | 3.4688 |

Between those rows, the 1.0×10¹⁷ holes per cm³ of a net doping of 10¹⁷ have this σ/τ, in the same unit:

```
    0.016713     0.000195    -0.001100
    0.000195     0.006546     0.000196
   -0.001100     0.000196     0.007249
```

Dividing by ne²/mₑ = 0.2818, also in that unit, gives 1/m in 1/mₑ:

```
    0.05931     0.00069    -0.00390
    0.00069     0.02323     0.00070
   -0.00390     0.00070     0.02573
```

Its principal masses are 17 along [1 0 0], over 30 along (0.10, 0.32, 0.94) and over 30 along (−0.05, 0.95, −0.31). The conductivity mass of grains side by side is their harmonic mean, 27.7 mₑ. The Fermi level lies 0.231 eV from the edge, inside the gap, where one parabolic band of free electrons would hold 3.32×10¹⁵ per cm³. The density-of-states mass is therefore (1.00×10¹⁷/3.32×10¹⁵)^(2/3) = 9.68 mₑ.

With four different tenths of the k-points left out of the fit, though never the two at the edges, the conductivity mass is 28.05, 27.84, 27.91 and 28.00. Its largest change, 0.34 mₑ, is taken as the error from the sampling.

For electrons at 300 K, BoltzTraP2 returned these densities and conductivities, with σ/τ in 10¹⁶ S/(m s):

| Fermi level into the band (eV) | Electrons per cm³ | xx | xy | xz | yy | yz | zz |
| --- | --- | --- | --- | --- | --- | --- | --- |
| −0.246 | 1.14×10¹⁶ | 0.0072 | −0.0038 | −0.0003 | 0.0119 | 0.0000 | 0.0033 |
| −0.226 | 2.48×10¹⁶ | 0.0157 | −0.0082 | −0.0007 | 0.0258 | 0.0000 | 0.0072 |
| −0.206 | 5.37×10¹⁶ | 0.0339 | −0.0177 | −0.0015 | 0.0559 | 0.0000 | 0.0157 |
| −0.186 | 1.16×10¹⁷ | 0.0735 | −0.0384 | −0.0033 | 0.1212 | −0.0001 | 0.0339 |
| −0.166 | 2.52×10¹⁷ | 0.1593 | −0.0832 | −0.0071 | 0.2626 | −0.0002 | 0.0735 |
| −0.146 | 5.47×10¹⁷ | 0.3451 | −0.1802 | −0.0154 | 0.5687 | −0.0003 | 0.1592 |
| −0.126 | 1.18×10¹⁸ | 0.7467 | −0.3901 | −0.0333 | 1.2309 | −0.0006 | 0.3446 |
| −0.106 | 2.56×10¹⁸ | 1.6123 | −0.8429 | −0.0716 | 2.6593 | −0.0010 | 0.7441 |
| −0.086 | 5.52×10¹⁸ | 3.4656 | −1.8149 | −0.1528 | 5.7233 | −0.0005 | 1.6000 |
| −0.066 | 1.18×10¹⁹ | 7.3792 | −3.8783 | −0.3204 | 12.2185 | 0.0061 | 3.4093 |
| −0.046 | 2.51×10¹⁹ | 15.4134 | −8.1603 | −0.6489 | 25.6588 | 0.0431 | 7.1328 |
| −0.026 | 5.21×10¹⁹ | 31.0312 | −16.6646 | −1.2295 | 52.1995 | 0.2033 | 14.4138 |

Between those rows, the 1.0×10¹⁷ electrons per cm³ of a net doping of 10¹⁷ have this σ/τ, in the same unit:

```
    0.063169    -0.032980    -0.002821
   -0.032980     0.104084    -0.000063
   -0.002821    -0.000063     0.029146
```

Dividing by ne²/mₑ = 0.2818, also in that unit, gives 1/m in 1/mₑ:

```
    0.22417    -0.11703    -0.01001
   -0.11703     0.36936    -0.00022
   -0.01001    -0.00022     0.10343
```

Its principal masses are 2.3 along [−1 1 0], 6.2 along (0.86, 0.48, −0.15) and 9.8 along (0.14, 0.06, 0.99). The conductivity mass of grains side by side is their harmonic mean, 4.30 mₑ. The Fermi level lies 0.190 eV from the edge, inside the gap, where one parabolic band of free electrons would hold 1.61×10¹⁶ per cm³. The density-of-states mass is therefore (1.00×10¹⁷/1.61×10¹⁶)^(2/3) = 3.38 mₑ.

With four different tenths of the k-points left out of the fit, though never the two at the edges, the conductivity mass is 4.295, 4.315, 4.379 and 4.336. Its largest change, 0.074 mₑ, is taken as the error from the sampling. BoltzTraP2's four fits and sums, for both carriers, took 17 s on 4 CPUs (AMD EPYC).

Hotter carriers reach further from the edge, where a band is no longer a parabola and other valleys begin:

| Carriers | T (K) | Lightest | Middle | Heaviest | Conductivity mass | Density-of-states mass |
| --- | --- | --- | --- | --- | --- | --- |
| holes | 300 | 16.7 | over 30 | over 30 | 27.7 | 9.68 |
| holes | 600 | over 30 | over 30 | over 30 | over 30 | 7.28 |
| holes | 900 | over 30 | over 30 | over 30 | over 30 | 6.06 |
| electrons | 300 | 2.30 | 6.23 | 9.80 | 4.30 | 3.38 |
| electrons | 600 | 3.72 | 10.5 | 18.6 | 7.18 | 3.64 |
| electrons | 900 | 4.22 | 12.8 | 27.7 | 8.55 | 3.40 |

### The undoped crystal

A band holds carriers as N = 2(m kT/2πħ²)^(3/2) levels at its edge would, with m the density-of-states mass above. Heat then excites nᵢ = √(N_c N_v) exp(−E_g/2kT) of each kind. The gap is 1.430 + 1.036 = 2.466 eV, with the correction from the dielectric-dependent hybrid of r²SCAN, and is kept at its value for atoms at rest. Hybrids differ in how much exact exchange they mix in, and so in the gap. In the calculation of this polymorph's optics, HSE06 widens it by 2.139 − 1.423 = 0.716 eV. That would multiply nᵢ at 300 K by exp((1.036 − 0.716) eV/2kT), which is about 490, and shows how uncertain nᵢ is.

| T (K) | N_c (per cm³) | N_v (per cm³) | E_g/2kT | nᵢ (per cm³) | Fermi level above the valence top (eV) |
| --- | --- | --- | --- | --- | --- |
| 300 | 1.56×10²⁰ | 7.56×10²⁰ | 47.70 | 0.662 | 1.253 |
| 600 | 4.93×10²⁰ | 1.39×10²¹ | 23.85 | 3.64×10¹⁰ | 1.260 |
| 900 | 8.17×10²⁰ | 1.95×10²¹ | 15.90 | 1.57×10¹⁴ | 1.267 |

### Limits

A mass's error bar is its largest change when a tenth of the k-points is left out of the fit. That covers the sampling alone, and not the functional or the model. Spin–orbit coupling is left out of S3, though heavy elements make up much of a band edge in the run that relaxed the cell, so that side's mass is uncertain. No Boltzmann mobility is given for holes. The holes' conductivity mass is over 3 electron masses, so they would go only about an atomic spacing between collisions, and band transport doesn't describe them. No Boltzmann mobility is given for electrons. The electrons' conductivity mass is over 3 electron masses, so they would go only about an atomic spacing between collisions, and band transport doesn't describe them. Whether the crystal can be doped is a question for its defects.

## Thermoelectric transport in Ca2Hf3Se8S24 (S3)

The bands are VASP's, in r²SCAN, with a Hubbard U where the polymorph has one.

The values are those of state S3, which stands for the polymorph. The bands, and any rates of scattering, are those of the calculation of the carriers.

### From the bands alone

The Seebeck coefficient S is the mean entropy that a carrier takes with it, over its charge. It depends on how the time between collisions changes with energy, and not on its size, so with few carriers, all of one kind, the bands nearly settle it. Rigid bands are filled to each doping. Two simple models show how much it hangs on the scattering: one time for all carriers, and a rate in proportion to the density of states, as sound waves give. σ/τ is the conductivity for each second of that one time. A mean S is tr(σS)/tr σ, in which each direction counts by its conductivity, so off-diagonal terms can put it outside the three entries shown. The second model's rate can turn the sign of S, which is that model's doing and no prediction. Where heat excites about as many carriers as the doping gives, electrons and holes cancel in S, which then hangs on the gap and on the ratio of their times.

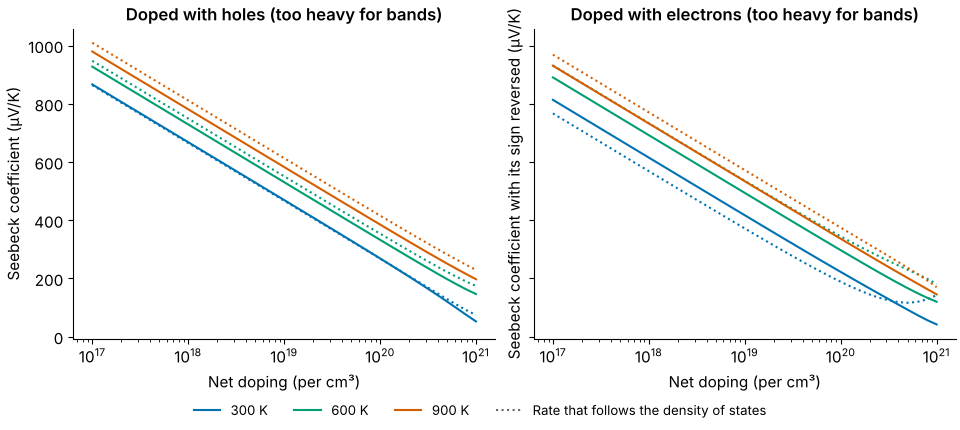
The Seebeck coefficient of Ca2Hf3Se8S24 (S3) from its bands alone, for grains side by side. Solid lines give every carrier the same time between collisions, and dotted ones a rate of scattering in proportion to the density of states. Where the carriers are too heavy for bands, the values are only formal.

With holes, which are too heavy for band transport, so that these are formal values, BoltzTraP2's sums give the following, with S in μV/K:

| T (K) | Net doping per cm³ | Fermi level into the band (eV) | S xx | S yy | S zz | Mean S | Mean S in the second model | σ/τ (S/(m s)) |
| --- | --- | --- | --- | --- | --- | --- | --- | --- |
| 300 | 10¹⁷ | −0.231 | +863 | +876 | +868 | +867 | +864 | 1.02×10¹⁴ |
| 300 | 3×10¹⁷ | −0.202 | +769 | +781 | +774 | +772 | +769 | 3.05×10¹⁴ |
| 300 | 10¹⁸ | −0.171 | +665 | +677 | +670 | +668 | +665 | 1.02×10¹⁵ |
| 300 | 3×10¹⁸ | −0.143 | +570 | +583 | +575 | +573 | +571 | 3.05×10¹⁵ |
| 300 | 10¹⁹ | −0.112 | +466 | +479 | +471 | +470 | +467 | 1.01×10¹⁶ |
| 300 | 3×10¹⁹ | −0.083 | +371 | +384 | +376 | +374 | +372 | 3.01×10¹⁶ |
| 300 | 10²⁰ | −0.051 | +265 | +279 | +271 | +269 | +268 | 9.71×10¹⁶ |
| 300 | 3×10²⁰ | −0.019 | +164 | +180 | +173 | +169 | +173 | 2.64×10¹⁷ |
| 300 | 10²¹ | +0.026 | +41 | +70 | +60 | +52 | +74 | 5.81×10¹⁷ |
| 600 | 10¹⁷ | −0.493 | +912 | +939 | +944 | +928 | +948 | 5.98×10¹³ |
| 600 | 3×10¹⁷ | −0.437 | +818 | +845 | +850 | +833 | +853 | 1.79×10¹⁴ |
| 600 | 10¹⁸ | −0.374 | +714 | +741 | +746 | +729 | +749 | 5.98×10¹⁴ |
| 600 | 3×10¹⁸ | −0.317 | +619 | +646 | +651 | +635 | +655 | 1.79×10¹⁵ |
| 600 | 10¹⁹ | −0.255 | +516 | +543 | +548 | +531 | +551 | 5.96×10¹⁵ |
| 600 | 3×10¹⁹ | −0.198 | +421 | +448 | +453 | +436 | +457 | 1.78×10¹⁶ |
| 600 | 10²⁰ | −0.134 | +317 | +345 | +350 | +333 | +354 | 5.82×10¹⁶ |
| 600 | 3×10²⁰ | −0.073 | +222 | +251 | +259 | +240 | +263 | 1.65×10¹⁷ |
| 600 | 10²¹ | +0.006 | +124 | +156 | +172 | +147 | +174 | 4.63×10¹⁷ |
| 900 | 10¹⁷ | −0.766 | +956 | +985 | +1009 | +980 | +1010 | 4.94×10¹³ |
| 900 | 3×10¹⁷ | −0.681 | +862 | +890 | +915 | +885 | +915 | 1.48×10¹⁴ |
| 900 | 10¹⁸ | −0.587 | +758 | +786 | +811 | +781 | +812 | 4.94×10¹⁴ |
| 900 | 3×10¹⁸ | −0.502 | +663 | +692 | +716 | +687 | +717 | 1.48×10¹⁵ |
| 900 | 10¹⁹ | −0.409 | +560 | +588 | +613 | +583 | +613 | 4.94×10¹⁵ |
| 900 | 3×10¹⁹ | −0.323 | +465 | +493 | +518 | +488 | +519 | 1.48×10¹⁶ |
| 900 | 10²⁰ | −0.228 | +362 | +390 | +416 | +385 | +416 | 4.88×10¹⁶ |
| 900 | 3×10²⁰ | −0.138 | +268 | +297 | +324 | +293 | +324 | 1.43×10¹⁷ |
| 900 | 10²¹ | −0.027 | +172 | +198 | +230 | +197 | +229 | 4.42×10¹⁷ |

With four different tenths of the k-points left out of the fit, the mean S at 300 K and 10¹⁹ holes per cm³ is +469.2, +469.4, +469.2 and +469.4.

With electrons, which are too heavy for band transport, so that these are formal values, BoltzTraP2's sums give the following, with S in μV/K:

| T (K) | Net doping per cm³ | Fermi level into the band (eV) | S xx | S yy | S zz | Mean S | Mean S in the second model | σ/τ (S/(m s)) |
| --- | --- | --- | --- | --- | --- | --- | --- | --- |
| 300 | 10¹⁷ | −0.190 | −798 | −824 | −810 | −814 | −767 | 6.55×10¹⁴ |
| 300 | 3×10¹⁷ | −0.162 | −703 | −729 | −716 | −719 | −672 | 1.96×10¹⁵ |
| 300 | 10¹⁸ | −0.130 | −600 | −625 | −612 | −615 | −569 | 6.54×10¹⁵ |
| 300 | 3×10¹⁸ | −0.102 | −505 | −531 | −517 | −521 | −474 | 1.96×10¹⁶ |
| 300 | 10¹⁹ | −0.071 | −402 | −427 | −414 | −417 | −372 | 6.49×10¹⁶ |
| 300 | 3×10¹⁹ | −0.041 | −308 | −334 | −321 | −324 | −281 | 1.91×10¹⁷ |
| 300 | 10²⁰ | −0.007 | −207 | −233 | −220 | −223 | −189 | 5.99×10¹⁷ |
| 300 | 3×10²⁰ | +0.029 | −118 | −147 | −130 | −133 | −127 | 1.53×10¹⁸ |
| 300 | 10²¹ | +0.083 | −24 | −79 | −12 | −42 | −143 | 3.00×10¹⁸ |
| 600 | 10¹⁷ | −0.440 | −867 | −924 | −854 | −891 | −932 | 3.92×10¹⁴ |
| 600 | 3×10¹⁷ | −0.383 | −773 | −829 | −759 | −796 | −837 | 1.18×10¹⁵ |
| 600 | 10¹⁸ | −0.321 | −669 | −725 | −655 | −692 | −733 | 3.92×10¹⁵ |
| 600 | 3×10¹⁸ | −0.264 | −574 | −631 | −560 | −598 | −639 | 1.18×10¹⁶ |
| 600 | 10¹⁹ | −0.201 | −470 | −527 | −457 | −494 | −536 | 3.91×10¹⁶ |
| 600 | 3×10¹⁹ | −0.144 | −376 | −433 | −362 | −400 | −443 | 1.16×10¹⁷ |
| 600 | 10²⁰ | −0.079 | −273 | −332 | −257 | −297 | −345 | 3.76×10¹⁷ |
| 600 | 3×10²⁰ | −0.016 | −179 | −243 | −158 | −206 | −264 | 1.04×10¹⁸ |
| 600 | 10²¹ | +0.074 | −79 | −155 | −36 | −120 | −182 | 2.81×10¹⁸ |
| 900 | 10¹⁷ | −0.699 | −900 | −959 | −877 | −931 | −969 | 3.30×10¹⁴ |
| 900 | 3×10¹⁷ | −0.613 | −806 | −865 | −783 | −836 | −874 | 9.89×10¹⁴ |
| 900 | 10¹⁸ | −0.520 | −702 | −761 | −679 | −732 | −771 | 3.30×10¹⁵ |
| 900 | 3×10¹⁸ | −0.435 | −607 | −666 | −584 | −638 | −676 | 9.89×10¹⁵ |
| 900 | 10¹⁹ | −0.341 | −503 | −563 | −481 | −534 | −572 | 3.29×10¹⁶ |
| 900 | 3×10¹⁹ | −0.255 | −409 | −468 | −386 | −440 | −478 | 9.83×10¹⁶ |
| 900 | 10²⁰ | −0.159 | −305 | −364 | −281 | −336 | −375 | 3.23×10¹⁷ |
| 900 | 3×10²⁰ | −0.066 | −210 | −270 | −184 | −244 | −281 | 9.34×10¹⁷ |
| 900 | 10²¹ | +0.059 | −106 | −163 | −74 | −145 | −170 | 2.86×10¹⁸ |

With four different tenths of the k-points left out of the fit, the mean S at 300 K and 10¹⁹ electrons per cm³ is −417.3, −417.0, −418.4 and −417.2.

### Limits

The error bar on a Seebeck coefficient from the bands alone is its largest change when a tenth of the k-points is left out of the fit. That covers the sampling alone, and not the functional or the model. Spin–orbit coupling is left out of S3, though heavy elements make up much of a band edge in the run that relaxed the cell, so that side's mass is uncertain. No power factor is given for holes. The holes' conductivity mass is over 3 electron masses, so they would go only about an atomic spacing between collisions, and band transport doesn't describe them. No power factor is given for electrons. The electrons' conductivity mass is over 3 electron masses, so they would go only about an atomic spacing between collisions, and band transport doesn't describe them. The holes are so heavy that they may hop, and the Seebeck coefficient of a band then doesn't apply. The electrons are so heavy that they may hop, and the Seebeck coefficient of a band then doesn't apply. The bands are taken as rigid, and as they are at 0 K. Whether the crystal can be doped so far, or survives these temperatures, isn't decided here.
